# Simulated properties of Hg3Bi5Cl28, polymorph F2

The nominal charges in Hg3Bi5Cl28 are Hg +1, Bi +5 and Cl -1. A structure search gave the polymorphs and their orderings their names. “The learned potential” is the interatomic potential of that search. Our DFT code, like VASP, is a plane-wave DFT code. r²SCAN+EpsX is a hybrid whose share of exact exchange is set by the crystal's calculated ε∞. These logs supplement a report on the compound, whose other calculations supply the inputs that aren't derived here.

F2-1, one ordering of polymorph F2, as relaxed in r²SCAN+rVV10 with no U, in fractional coordinates:
P1; a 8.013, b 9.785, c 14.266, α 101.3, β 97.8, γ 112.7
Hg 0.178 0.865 0.604
Hg 0.670 0.381 0.622
Hg 0.681 0.864 0.599
Bi 0.104 0.564 0.269
Bi 0.319 0.598 0.756
Bi 0.197 0.060 0.263
Bi 0.606 0.568 0.290
Bi 0.710 0.079 0.265
Cl 0.377 0.372 0.601
Cl 0.050 0.798 0.369
Cl 0.572 0.054 0.654
Cl 0.016 0.933 0.007
Cl 0.856 0.416 0.365
Cl 0.706 0.428 0.867
Cl 0.113 0.104 0.942
Cl 0.451 0.213 0.178
Cl 0.472 0.124 0.408
Cl 0.761 0.659 0.528
Cl 0.402 0.622 0.946
Cl 0.344 0.508 0.142
Cl 0.302 0.335 0.839
Cl 0.611 0.152 0.947
Cl 0.948 0.362 0.628
Cl 0.532 0.797 0.371
Cl 0.066 0.052 0.647
Cl 0.767 0.843 0.180
Cl 0.340 0.414 0.366
Cl 0.193 0.802 0.791
Cl 0.662 0.770 0.776
Cl 0.961 0.222 0.175
Cl 0.971 0.123 0.408
Cl 0.266 0.659 0.555
Cl 0.986 0.502 0.907
Cl 0.824 0.513 0.137
Cl 0.266 0.832 0.176
Cl 0.558 0.971 0.003
Hg has 2 or 4 Cl at 2.29–2.85 Å (uncounted ones from 2.85); Bi has 4 to 7 Cl at 2.54–3.06 Å (uncounted ones from 3.06); Cl–Cl contacts of 2.00–2.03 Å.
By those neighbours, the Hg polyhedra share corners with one another and form isolated groups; the Bi polyhedra share corners and edges with one another and form isolated groups and chains. All the bonds between cations and anions together form isolated groups and chains.

A calculation below may use another cell or other axes, or relax the structure again.

## Magnetism of Hg3Bi5Cl28, polymorph F2

These runs are our DFT code's, and start from VASP's structure. Unless another functional is named they are based on r²SCAN, with a Hubbard U where the polymorph has one.

These runs look for the magnetic ground state. They fix a Hubbard U, try several fillings of the open shells, and go on to compare spin orders where there are any to compare.

Starting structure, polymorph F2 (state F2-1), as r²SCAN+rVV10 relaxed it
atoms  volume (Å³ an atom)
36     27.334

The state that goes on, after relaxation of the cell and atoms in r²SCAN+D4, polymorph F2
state    atoms  volume (Å³ an atom)  space group  E (eV)         gap (eV)  moments (μB)
start 1  36     28.218               P1           -133909.72764  0.948     Cl |m| 0.00 to 0.47

The primitive cell to which the supercells and wavevectors below refer, and its spins, polymorph F2
a =   8.0927  -0.0127  -0.0106  (Å; length 8.093)
b =  -3.7510   9.1138   0.0482  (Å; length 9.856)
c =  -1.9547  -3.8780  13.7661  (Å; length 14.435)
element  fractional position   moment (μB)
Cl       0.4031 0.6177 0.9421  +0.34
Cl       0.3124 0.3352 0.8376  +0.47

Collinear spin orders in r²SCAN, polymorph F2: the lowest 14 of 19, each against parallel spins in its own supercell (rows of the matrix on the primitive cell)
supercell    spins  above parallel (meV a primitive cell)  gap (eV)
110/020/001  uudd   -0.127                                 0.96
110/020/001  dduu   -0.127                                 0.96
101/011/002  uudd   -0.127                                 0.96
101/011/002  dduu   -0.127                                 0.96
101/011/002  uudd   -0.127                                 0.96
101/010/002  uudd   -0.119                                 0.96
101/010/002  dduu   -0.119                                 0.96
101/010/002  uudd   -0.119                                 0.96
200/010/001  uudd   -0.119                                 0.96
200/010/001  dduu   -0.119                                 0.95
100/011/002  uudd   -0.007                                 0.95
100/011/002  dduu   -0.007                                 0.95
100/011/002  uudd   -0.007                                 0.95
100/020/001  uudd   -0.007                                 0.95

The order that is called the lowest from here on, polymorph F2
uudd in 101/010/002
It lies 0.008 meV a primitive cell above uudd in 110/020/001, and is taken because a near-tie goes to the earlier supercell in a fixed list, and to parallel spins.

Heisenberg fit, E = −Σ J s·s′ over pairs of unit spins within 13.5 Å, polymorph F2: 18 orders, rms energy 0.092 meV, rms miss of an order that is left out 0.000 meV
pair   distance (Å)  pairs a cell  J (meV)         error (meV)
Cl–Cl  2.66–2.66     1             not determined
Cl–Cl  7.78–7.78     1             -0.003          0.010
Cl–Cl  7.99–7.99     1             not determined
Cl–Cl  8.09–8.09     2             -0.022          0.007
Cl–Cl  8.59–8.59     1             not determined
Cl–Cl  9.01–9.01     1             not determined
Cl–Cl  9.86–9.86     2             not determined
Cl–Cl  10.08–10.08   2             not determined
Cl–Cl  11.99–11.99   1             not determined
Cl–Cl  12.16–12.16   1             not determined
Cl–Cl  13.05–13.05   1             0.000           0.000
Cl–Cl  13.35–13.35   1             not determined

Our DFT code, HSE06, polymorph F2, the lowest order, run in supercell 101/010/002
Crystal: 72 atoms, lattice volume = 2031.670 Å³
Magnetization: 0.0000 μB (331.0000 up, 331.0000 down)
Absolute magnetization: 2.3050 μB (∫|ρ↑−ρ↓|, with the PAW one-centre terms)
E sigma→0 (E₀):  -267436.572206 eV

Our DFT code, HSE06, polymorph F2, a rival (uu in 100/010/001), run in supercell 101/010/002
Crystal: 72 atoms, lattice volume = 2031.670 Å³
Magnetization: 2.0000 μB (332.0000 up, 330.0000 down)
Absolute magnetization: 2.3012 μB (∫|ρ↑−ρ↓|, with the PAW one-centre terms)
E sigma→0 (E₀):  -267436.572088 eV

That rival above the lowest order, polymorph F2. It is the closest among the orders that fit one supercell with the lowest, kept their moments before the hybrid and differ from it in the fitted pairs' alignments. The hybrid's difference is rounded to a hundredth of a meV
functional  meV a primitive cell
r²SCAN      0.119
HSE06       0.060
other orders that lie below that rival in r²SCAN and weren't run in HSE06: 14, the nearest within 0.000 meV of the lowest

No Monte Carlo for polymorph F2, as the fit doesn't determine the couplings: the orders' rms energy is under a tenth of a meV
range of the orders' energies, a spin, over k_B (K): 0.737

The lowest order after its own relaxation in r²SCAN+D4, polymorph F2. A supercell has its own k-mesh, so this energy doesn't compare with the primitive cell's
state         atoms  volume (Å³ an atom)  space group  E (eV)         gap (eV)  moments (μB)
lowest order  72     28.218               P1           -267819.48374  0.959     Cl |m| 0.00 to 0.47



Our DFT code, the lowest of the runs with spin–orbit coupling, polymorph F2. Fully relativistic potentials give this energy a zero of its own
Magnetization: |M| = 0.0000 μB,  M = (-0.0000, -0.0000, -0.0000) μB
E sigma→0 (E₀):  -267302.812317 eV

Our DFT code, high-frequency dielectric tensor by linear response in HSE06, polymorph F2, and the hybrid's share of exact exchange
  3.859   -0.103   -0.026
 -0.103    3.882    0.054
 -0.026    0.054    3.132
3 / trace = 3 / 10.873 = 0.276
Our DFT code warned that the k-mesh looks too coarse for this response.

On the structure relaxed in r2SCAN+EpsX+D4, polymorph F2 (72 atoms, P1, 28.515 Å³ an atom). The gaps are between the points of a coarse k-mesh, and so are upper limits
method and order                E (eV)         gap (eV)  net moment (μB)  moments (μB)
r2SCAN+EpsX+D4, lowest order    -267761.81451  3.694     0.0              Cl |m| 0.00 to 0.53
r2SCAN+EpsX+D4, parallel spins  -267761.81441  3.686     2.0              Cl |m| 0.00 to 0.53
HSE06+D4, lowest order          -267452.15963  2.344     0.0              Cl |m| 0.00 to 0.51

The lowest order's own cell after that relaxation, and its moments over 0.3 μB, polymorph F2
a =   3.7772  -9.1798  -0.0490  (Å; length 9.927)
b =  -2.3857  -5.2553 -13.7036  (Å; length 14.869)
c =  12.5623   9.1713  -0.0065  (Å; length 15.554)
element  fractional position   moment (μB)
Cl       0.0587 0.0600 0.7318  +0.33
Cl       0.2349 0.1613 0.7340  +0.53
Cl       0.5587 0.0600 0.2318  -0.33
Cl       0.7349 0.1613 0.2340  -0.53

### Limits

An order is the lowest only among the collinear ones that were tried, and on the one state of the open shells that they started from. Any temperature is for classical spins with fitted couplings. For an open f shell that isn't half filled, those leave out the shell's large anisotropy, and the temperature is no prediction.

## Charges and bonding of Hg3Bi5Cl28 in polymorph F2

Values are for ordering F2-1 (P1) alone. It stands for 100% of this polymorph's weight at 300 K, which includes any orderings that have no DFT of their own.

Bader's analysis divides space at the surfaces across which the electron density has no gradient, so that each nucleus has a basin. The basins were found in the density of all electrons, rebuilt from the projector-augmented waves, with the weights of Yu and Trinkle in critic2. The smooth valence density was then added up in them, since a grid can't resolve the cusps at the nuclei.

The cell has 36 atoms, and these vectors in Å, which fix the axes x, y and z and all fractional coordinates: a₁ = (8.0133, -0.0346, -0.0120); a₂ = (-3.7390, 9.0420, 0.0312); a₃ = (-1.9278, -3.8637, 13.5971). The density is that of r²SCAN+rVV10 in VASP at 600 eV, on a 3×2×2 mesh of k-points, and is tabulated on a grid of 120×144×216 points. No Hubbard U is added. The spins are in the lowest collinear order that was found for a cell of 36 atoms, with all parallel.

```
       N       E                     dE             d eps       ncg     rms          rms(c)
DAV:   1     0.558493714625E+04    0.55849E+04   -0.16737E+05  7168   0.215E+03
DAV:   2     0.812633199998E+03   -0.47723E+04   -0.45977E+04  6528   0.687E+02
DAV:   3    -0.491538415303E+03   -0.13042E+04   -0.12276E+04 10008   0.374E+02
DAV:   4    -0.715913473138E+03   -0.22438E+03   -0.21625E+03 11384   0.174E+02
DAV:   5    -0.731448652406E+03   -0.15535E+02   -0.15109E+02 11824   0.595E+01
DAV:   6    -0.732009853812E+03   -0.56120E+00   -0.55600E+00 11280   0.102E+01    0.500E+01
DAV:   7    -0.629797517248E+03    0.10221E+03   -0.22691E+01  9808   0.395E+01    0.384E+01
DAV:   8    -0.627094109975E+03    0.27034E+01   -0.17265E+01 11456   0.174E+01    0.200E+01
DAV:   9    -0.628651980380E+03   -0.15579E+01   -0.60015E+00 10368   0.694E+00    0.966E+00
DAV:  10    -0.627433728024E+03    0.12183E+01   -0.20687E+00 10704   0.827E+00    0.287E+00
DAV:  11    -0.627335379843E+03    0.98348E-01   -0.11748E+00 10624   0.294E+00    0.104E+00
DAV:  12    -0.627339197037E+03   -0.38172E-02   -0.67646E-02  9800   0.106E+00    0.817E-01
DAV:  13    -0.627338998643E+03    0.19839E-03   -0.92321E-03 10160   0.343E-01    0.590E-01
DAV:  14    -0.627338110052E+03    0.88859E-03   -0.76815E-03  9968   0.554E-01    0.148E-01
DAV:  15    -0.627338091746E+03    0.18305E-04   -0.34111E-03  9144   0.165E-01    0.136E-01
DAV:  16    -0.627337901792E+03    0.18995E-03   -0.49444E-04  9744   0.854E-02    0.108E-01
DAV:  17    -0.627337681511E+03    0.22028E-03   -0.14732E-04  8368   0.642E-02    0.703E-02
DAV:  18    -0.627337391953E+03    0.28956E-03   -0.55443E-04  8976   0.107E-01    0.547E-02
DAV:  19    -0.627337380316E+03    0.11636E-04   -0.46860E-04  8224   0.580E-02    0.441E-02
DAV:  20    -0.627337363037E+03    0.17279E-04   -0.13160E-04  7712   0.315E-02    0.389E-02
DAV:  21    -0.627337361389E+03    0.16484E-05   -0.12705E-05  4328   0.204E-02
   1 F= -.62733736E+03 E0= -.62733736E+03  d E =-.401938E-92  mag=     1.0000
```

This is critic2's table, with the atoms in order of atomic number. Volumes are in bohr³, each of 0.14818 Å³. The last column has the valence electrons in each basin, and the columns cp, ncp and mult, which label the sites, aren't used. Nor are Pop and Lap, the sums of the whole density and its Laplacian, which the cusps spoil.

```
* Integrated atomic properties
# Integrable properties 1 to 4
# Id   cp   ncp   Name  Z   mult     Volume            Pop             Lap          electrons
  1    1    1      Cl   17  --   1.85599883E+02  1.72200082E+01  2.65958668E-01  7.42713186E+00
  2    2    2      Cl   17  --   1.84095201E+02  1.82416698E+01 -2.82885141E+00  7.61646915E+00
  3    3    3      Cl   17  --   2.16587068E+02  1.72190258E+01  2.36924326E-01  7.46280629E+00
  4    4    4      Cl   17  --   1.99619903E+02  1.66621135E+01  1.14826117E+00  7.04610548E+00
  5    5    5      Cl   17  --   1.81698225E+02  1.81807472E+01 -2.22261979E+00  7.60563033E+00
  6    6    6      Cl   17  --   1.91514736E+02  1.67915148E+01  5.87703120E-01  7.01788949E+00
  7    7    7      Cl   17  --   2.15647322E+02  1.66325760E+01  2.20541548E-01  6.97655968E+00
  8    8    8      Cl   17  --   1.83760191E+02  1.72149473E+01  1.04868063E+00  7.58629070E+00
  9    9    9      Cl   17  --   1.96000604E+02  1.74865796E+01 -2.04540007E+00  7.57977179E+00
  10   10   10     Cl   17  --   1.81077771E+02  1.74708706E+01 -6.98351747E-01  7.49877454E+00
  11   11   11     Cl   17  --   1.90950553E+02  1.70063286E+01 -4.64051826E-01  7.31661628E+00
  12   12   12     Cl   17  --   2.00084011E+02  1.75173257E+01  3.47827759E+00  7.54595811E+00
  13   13   13     Cl   17  --   2.03321191E+02  1.78900163E+01  1.68779232E+00  7.25933052E+00
  14   14   14     Cl   17  --   2.11367742E+02  1.66195652E+01 -8.47417655E-02  6.98105018E+00
  15   15   15     Cl   17  --   2.00078989E+02  1.73638573E+01  3.89274935E+00  7.43299673E+00
  16   16   16     Cl   17  --   1.82871242E+02  1.81139707E+01  3.55193433E+00  7.60405840E+00
  17   17   17     Cl   17  --   2.02710125E+02  1.72288768E+01 -8.65988650E-01  7.40115163E+00
  18   18   18     Cl   17  --   1.90354033E+02  1.74847208E+01  6.89019357E-01  7.59456919E+00
  19   19   19     Cl   17  --   1.76119110E+02  1.77023057E+01 -8.78026944E-01  7.58458652E+00
  20   20   20     Cl   17  --   2.18138911E+02  1.73662235E+01  3.71457588E+00  7.55020362E+00
  21   21   21     Cl   17  --   2.23986133E+02  1.71576212E+01  1.04972223E-01  7.54608792E+00
  22   22   22     Cl   17  --   1.82700130E+02  1.75636973E+01  1.45640171E+00  7.57672177E+00
  23   23   23     Cl   17  --   1.98638253E+02  1.73414703E+01  3.75332677E+00  7.55084513E+00
  24   24   24     Cl   17  --   1.79228072E+02  1.94465635E+01 -1.77466176E+00  7.48634397E+00
  25   25   25     Cl   17  --   2.11490776E+02  1.70067071E+01 -1.32563306E+00  7.03212797E+00
  26   26   26     Cl   17  --   2.08164844E+02  1.78099950E+01 -3.64365136E+00  7.54482690E+00
  27   27   27     Cl   17  --   1.93198639E+02  1.84724269E+01 -7.13336708E-01  7.58654527E+00
  28   28   28     Cl   17  --   1.77593571E+02  1.70128749E+01 -2.90584421E+00  7.02923869E+00
  29   29   29     Hg   80  --   1.52300124E+02  7.31783821E+01 -4.81306355E-02  1.90922798E+01
  30   30   30     Hg   80  --   1.67332726E+02  7.41688420E+01 -2.58945086E-01  1.91077183E+01
  31   31   31     Hg   80  --   1.50793199E+02  7.29455257E+01 -7.50882603E-02  1.90773547E+01
  32   32   32     Bi   83  --   1.36020524E+02  8.00975725E+01 -2.10583675E+00  1.52477601E+01
  33   33   33     Bi   83  --   1.37454717E+02  8.33122818E+01 -6.53504601E+00  1.52625017E+01
  34   34   34     Bi   83  --   1.36365154E+02  8.07141852E+01  1.81900617E+00  1.52537434E+01
  35   35   35     Bi   83  --   1.36223768E+02  8.16008204E+01  2.41431739E+00  1.52532847E+01
  36   36   36     Bi   83  --   1.37368381E+02  8.06125855E+01 -5.96236526E-01  1.52646710E+01
------------------------------------------------------------------------------------------------
  Sum                            6.64045582E+03  1.11585479E+03  3.42871287E-11  3.41000002E+02
```

critic2 took 8.9 s, reading the grids included, with 16 threads (AMD EPYC).

The basins hold 341.000 of the cell's 341 valence electrons, and fill 984.01 of its 984.01 Å³. An atom's charge is the valence count that the calculation gives it, less the electrons N in its basin. Its radius is that of a sphere of the basin's volume.

The moments are sums of VASP's spin density in soft-edged spheres round the atoms, as large as can be without overlapping (radii Cl 0.91 Å). They miss the spin between the spheres, so they can lie below VASP's projected moments.

| Site | Atoms | Fractional position | Valence | N | Charge (e) | Volume (Å³) | Radius (Å) | Moment in a sphere (μB) |
| --- | --- | --- | --- | --- | --- | --- | --- | --- |
| Hg1 | 1 | 0.178 0.865 0.604 | 20 | 19.092 | +0.908 | 22.57 | 1.75 | 0.00 |
| Hg2 | 1 | 0.670 0.381 0.622 | 20 | 19.108 | +0.892 | 24.80 | 1.81 | 0.00 |
| Hg3 | 1 | 0.681 0.864 0.599 | 20 | 19.077 | +0.923 | 22.35 | 1.75 | 0.00 |
| Bi1 | 1 | 0.104 0.564 0.269 | 17 | 15.248 | +1.752 | 20.16 | 1.69 | 0.00 |
| Bi2 | 1 | 0.319 0.598 0.756 | 17 | 15.262 | +1.738 | 20.37 | 1.69 | 0.00 |
| Bi3 | 1 | 0.197 0.060 0.263 | 17 | 15.254 | +1.746 | 20.21 | 1.69 | 0.00 |
| Bi4 | 1 | 0.606 0.568 0.290 | 17 | 15.253 | +1.747 | 20.19 | 1.69 | 0.00 |
| Bi5 | 1 | 0.710 0.079 0.265 | 17 | 15.265 | +1.735 | 20.36 | 1.69 | 0.00 |
| Cl1 | 1 | 0.377 0.372 0.601 | 7 | 7.427 | -0.427 | 27.50 | 1.87 | 0.00 |
| Cl2 | 1 | 0.050 0.798 0.369 | 7 | 7.617 | -0.617 | 27.28 | 1.87 | 0.00 |
| Cl3 | 1 | 0.572 0.054 0.654 | 7 | 7.463 | -0.463 | 32.09 | 1.97 | 0.00 |
| Cl4 | 1 | 0.016 0.933 0.007 | 7 | 7.046 | -0.046 | 29.58 | 1.92 | 0.00 |
| Cl5 | 1 | 0.856 0.416 0.365 | 7 | 7.606 | -0.606 | 26.92 | 1.86 | 0.00 |
| Cl6 | 1 | 0.706 0.428 0.867 | 7 | 7.018 | -0.018 | 28.38 | 1.89 | 0.00 |
| Cl7 | 1 | 0.113 0.104 0.943 | 7 | 6.977 | +0.023 | 31.96 | 1.97 | 0.00 |
| Cl8 | 1 | 0.451 0.213 0.178 | 7 | 7.586 | -0.586 | 27.23 | 1.87 | 0.00 |
| Cl9 | 1 | 0.472 0.124 0.408 | 7 | 7.580 | -0.580 | 29.04 | 1.91 | 0.00 |
| Cl10 | 1 | 0.761 0.659 0.528 | 7 | 7.499 | -0.499 | 26.83 | 1.86 | 0.00 |
| Cl11 | 1 | 0.402 0.622 0.946 | 7 | 7.317 | -0.317 | 28.30 | 1.89 | +0.24 |
| Cl12 | 1 | 0.344 0.508 0.142 | 7 | 7.546 | -0.546 | 29.65 | 1.92 | 0.00 |
| Cl13 | 1 | 0.302 0.335 0.839 | 7 | 7.259 | -0.259 | 30.13 | 1.93 | +0.34 |
| Cl14 | 1 | 0.611 0.152 0.947 | 7 | 6.981 | +0.019 | 31.32 | 1.96 | +0.02 |
| Cl15 | 1 | 0.948 0.362 0.628 | 7 | 7.433 | -0.433 | 29.65 | 1.92 | 0.00 |
| Cl16 | 1 | 0.532 0.797 0.371 | 7 | 7.604 | -0.604 | 27.10 | 1.86 | 0.00 |
| Cl17 | 1 | 0.066 0.052 0.647 | 7 | 7.401 | -0.401 | 30.04 | 1.93 | +0.03 |
| Cl18 | 1 | 0.767 0.843 0.180 | 7 | 7.595 | -0.595 | 28.21 | 1.89 | 0.00 |
| Cl19 | 1 | 0.340 0.414 0.366 | 7 | 7.585 | -0.585 | 26.10 | 1.84 | 0.00 |
| Cl20 | 1 | 0.193 0.802 0.791 | 7 | 7.550 | -0.550 | 32.32 | 1.98 | 0.00 |
| Cl21 | 1 | 0.662 0.770 0.776 | 7 | 7.546 | -0.546 | 33.19 | 1.99 | 0.00 |
| Cl22 | 1 | 0.961 0.222 0.175 | 7 | 7.577 | -0.577 | 27.07 | 1.86 | 0.00 |
| Cl23 | 1 | 0.971 0.123 0.408 | 7 | 7.551 | -0.551 | 29.44 | 1.92 | 0.00 |
| Cl24 | 1 | 0.266 0.659 0.555 | 7 | 7.486 | -0.486 | 26.56 | 1.85 | 0.00 |
| Cl25 | 1 | 0.986 0.502 0.907 | 7 | 7.032 | -0.032 | 31.34 | 1.96 | 0.00 |
| Cl26 | 1 | 0.824 0.513 0.137 | 7 | 7.545 | -0.545 | 30.85 | 1.95 | 0.00 |
| Cl27 | 1 | 0.266 0.832 0.176 | 7 | 7.587 | -0.587 | 28.63 | 1.90 | 0.00 |
| Cl28 | 1 | 0.558 0.971 0.003 | 7 | 7.029 | -0.029 | 26.32 | 1.85 | +0.02 |

For an error bar the charges were found again in r²SCAN with lighter settings: 500 eV, a 2×1×1 mesh, a grid of 96×120×180 points and no rVV10.

```
* Integrated atomic properties
# Integrable properties 1 to 4
# Id   cp   ncp   Name  Z   mult     Volume            Pop             Lap          electrons
  1    1    1      Cl   17  --   1.85539536E+02  1.69790241E+01  1.69375422E+00  7.42803859E+00
  2    2    2      Cl   17  --   1.84220202E+02  1.72977273E+01 -4.99994839E+00  7.61930804E+00
  3    3    3      Cl   17  --   2.16733566E+02  1.70425246E+01  2.04671948E+00  7.46318013E+00
  4    4    4      Cl   17  --   1.99752002E+02  1.66171402E+01  3.17508127E-01  7.04620238E+00
  5    5    5      Cl   17  --   1.81802398E+02  1.81558485E+01  3.25687794E+00  7.60942770E+00
  6    6    6      Cl   17  --   1.91415711E+02  1.67277699E+01 -2.15115526E+00  7.01769459E+00
  7    7    7      Cl   17  --   2.15738046E+02  1.64273259E+01  4.42480714E-01  6.97629472E+00
  8    8    8      Cl   17  --   1.83809014E+02  1.71334891E+01  1.12908766E+00  7.58977114E+00
  9    9    9      Cl   17  --   1.96136369E+02  1.70191542E+01  1.80443860E+00  7.58210622E+00
  10   10   10     Cl   17  --   1.81076005E+02  2.09937160E+01 -1.13313767E+00  7.49861227E+00
  11   11   11     Cl   17  --   1.91138427E+02  1.67889459E+01  1.36224817E+00  7.31785709E+00
  12   12   12     Cl   17  --   2.00148368E+02  1.78050051E+01 -3.07908368E+00  7.54808003E+00
  13   13   13     Cl   17  --   2.03575721E+02  1.92506334E+01  2.54166076E+00  7.26179192E+00
  14   14   14     Cl   17  --   2.11433936E+02  1.62752625E+01  3.80049835E-01  6.97959619E+00
  15   15   15     Cl   17  --   1.99871254E+02  1.72888783E+01  4.72091037E+00  7.43360743E+00
  16   16   16     Cl   17  --   1.82970808E+02  1.72770690E+01  3.05255725E+00  7.60647100E+00
  17   17   17     Cl   17  --   2.02734570E+02  1.68888781E+01 -9.11009663E-01  7.40309644E+00
  18   18   18     Cl   17  --   1.90320134E+02  1.69594556E+01 -1.45817453E+00  7.59661349E+00
  19   19   19     Cl   17  --   1.76239597E+02  1.77485619E+01  2.47441756E+00  7.58755351E+00
  20   20   20     Cl   17  --   2.18193738E+02  1.68689863E+01  5.81475394E+00  7.54973446E+00
  21   21   21     Cl   17  --   2.23948746E+02  1.69158648E+01 -1.26038947E+00  7.54555011E+00
  22   22   22     Cl   17  --   1.82741993E+02  1.68790455E+01  1.60129763E-01  7.58011959E+00
  23   23   23     Cl   17  --   1.98727857E+02  1.70785190E+01 -2.24878174E+00  7.55272113E+00
  24   24   24     Cl   17  --   1.79287221E+02  1.71214520E+01  4.36357411E+00  7.48896166E+00
  25   25   25     Cl   17  --   2.11316341E+02  1.65806253E+01 -2.29017667E-01  7.03098882E+00
  26   26   26     Cl   17  --   2.08263639E+02  1.70386232E+01 -1.63302168E+00  7.54679978E+00
  27   27   27     Cl   17  --   1.93241742E+02  1.71692338E+01  5.47357743E+00  7.58938667E+00
  28   28   28     Cl   17  --   1.77608344E+02  1.63343503E+01  1.38513949E-01  7.02818461E+00
  29   29   29     Hg   80  --   1.52031092E+02  8.35920540E+01 -3.02380452E+00  1.90893959E+01
  30   30   30     Hg   80  --   1.67331255E+02  7.36275828E+01 -8.77847956E+00  1.91046935E+01
  31   31   31     Hg   80  --   1.50664760E+02  7.26930861E+01  9.51280996E-01  1.90769236E+01
  32   32   32     Bi   83  --   1.35678261E+02  7.43282942E+01  2.96325838E+00  1.52392056E+01
  33   33   33     Bi   83  --   1.37485601E+02  7.71551201E+01 -1.69089021E+00  1.52602408E+01
  34   34   34     Bi   83  --   1.36104563E+02  8.07147078E+01  2.04364579E+00  1.52460641E+01
  35   35   35     Bi   83  --   1.36011468E+02  9.31378160E+01 -1.08499046E+01  1.52471088E+01
  36   36   36     Bi   83  --   1.37163541E+02  7.49254679E+01 -3.68464639E+00  1.52586248E+01
------------------------------------------------------------------------------------------------
  Sum                            6.64045582E+03  1.11283724E+03 -5.06927833E-12  3.41000007E+02
```

critic2 took 9.5 s, reading the grids included, with 16 threads (AMD EPYC).

Then they were found with those settings in the hybrid HSE06.

```
       N       E                     dE             d eps       ncg     rms          rms(c)
DAV:   1    -0.121196398422E+03   -0.12120E+03   -0.43784E+00  1600   0.850E+00    0.326E+00
DAV:   2    -0.121273139001E+03   -0.76741E-01   -0.54641E-01  2512   0.324E+00    0.360E+00
DAV:   3    -0.121273985257E+03   -0.84626E-03   -0.26861E-02  2192   0.605E-01    0.285E+00
DAV:   4    -0.121271712558E+03    0.22727E-02   -0.57322E-03  1592   0.284E-01    0.221E+00
DAV:   5    -0.121270815625E+03    0.89693E-03   -0.17273E-03  1000   0.221E-01    0.166E+00
DAV:   6    -0.121270469748E+03    0.34588E-03   -0.12724E-03   928   0.232E-01    0.125E+00
DAV:   7    -0.121270414638E+03    0.55110E-04   -0.17343E-03  1056   0.229E-01    0.941E-01
DAV:   8    -0.121270424871E+03   -0.10233E-04   -0.86408E-04   928   0.202E-01    0.709E-01
DAV:   9    -0.121270448628E+03   -0.23757E-04   -0.70739E-04   928   0.174E-01    0.535E-01
DAV:  10    -0.121270478382E+03   -0.29755E-04   -0.54200E-04   928   0.160E-01    0.403E-01
DAV:  11    -0.121270506496E+03   -0.28114E-04   -0.41773E-04   928   0.137E-01    0.303E-01
DAV:  12    -0.121270528375E+03   -0.21879E-04   -0.30762E-04   928   0.122E-01    0.228E-01
DAV:  13    -0.121270544153E+03   -0.15778E-04   -0.23285E-04   928   0.996E-02    0.171E-01
DAV:  14    -0.121270554521E+03   -0.10368E-04   -0.16963E-04   928   0.924E-02
   1 F= -.12127055E+03 E0= -.12127055E+03  d E =-.177043E-24  mag=     1.0000
```

```
* Integrated atomic properties
# Integrable properties 1 to 4
# Id   cp   ncp   Name  Z   mult     Volume            Pop             Lap          electrons
  1    1    1      Cl   17  --   1.85901608E+02  1.69907474E+01  1.86912898E+00  7.43958844E+00
  2    2    2      Cl   17  --   1.84649933E+02  1.73110701E+01 -4.83790652E+00  7.63126311E+00
  3    3    3      Cl   17  --   2.17587907E+02  1.70559130E+01  2.09162990E+00  7.47664476E+00
  4    4    4      Cl   17  --   1.99758249E+02  1.66162931E+01  2.10447194E-01  7.04618522E+00
  5    5    5      Cl   17  --   1.82106260E+02  1.81683039E+01  1.75312626E+00  7.62037630E+00
  6    6    6      Cl   17  --   1.91382111E+02  1.67276936E+01 -2.31028039E+00  7.01894842E+00
  7    7    7      Cl   17  --   2.15690660E+02  1.64245064E+01  4.00023068E-01  6.97474994E+00
  8    8    8      Cl   17  --   1.84072896E+02  1.71445992E+01  1.04824664E+00  7.59964173E+00
  9    9    9      Cl   17  --   1.96569115E+02  1.70303410E+01  1.91518515E+00  7.59217677E+00
  10   10   10     Cl   17  --   1.81701963E+02  2.10090163E+01 -1.37347296E+00  7.51324032E+00
  11   11   11     Cl   17  --   1.91642427E+02  1.68057248E+01  1.61365657E+00  7.33437881E+00
  12   12   12     Cl   17  --   2.00397491E+02  1.78154291E+01 -2.28737745E+00  7.55770130E+00
  13   13   13     Cl   17  --   2.03163791E+02  1.92395090E+01  2.39990678E+00  7.25302948E+00
  14   14   14     Cl   17  --   2.11523322E+02  1.62763720E+01  4.24938727E-01  6.98137903E+00
  15   15   15     Cl   17  --   2.00292479E+02  1.73007094E+01  4.77811135E+00  7.44538897E+00
  16   16   16     Cl   17  --   1.83389865E+02  1.72894667E+01  2.95973571E+00  7.61750906E+00
  17   17   17     Cl   17  --   2.03588366E+02  1.69078898E+01 -8.85853282E-01  7.42205339E+00
  18   18   18     Cl   17  --   1.90625568E+02  1.69725164E+01 -1.43603481E+00  7.60852002E+00
  19   19   19     Cl   17  --   1.76461243E+02  1.77592769E+01  2.82270512E+00  7.59682855E+00
  20   20   20     Cl   17  --   2.18731100E+02  1.68783022E+01  6.06137560E+00  7.56010423E+00
  21   21   21     Cl   17  --   2.24522693E+02  1.69260316E+01 -1.15851107E+00  7.55673884E+00
  22   22   22     Cl   17  --   1.83014130E+02  1.68901250E+01  3.61098904E-01  7.58994729E+00
  23   23   23     Cl   17  --   1.98995177E+02  1.70882615E+01 -2.20893849E+00  7.56126091E+00
  24   24   24     Cl   17  --   1.79748167E+02  1.71345728E+01  4.27712706E+00  7.50135075E+00
  25   25   25     Cl   17  --   2.11052140E+02  1.65717075E+01 -2.31296106E-01  7.02402993E+00
  26   26   26     Cl   17  --   2.08547099E+02  1.70484264E+01 -2.07082313E+00  7.55578112E+00
  27   27   27     Cl   17  --   1.93560251E+02  1.71807860E+01  5.24724326E+00  7.59988690E+00
  28   28   28     Cl   17  --   1.77698734E+02  1.63408292E+01  1.69300579E-01  7.03464264E+00
  29   29   29     Hg   80  --   1.50705806E+02  8.35667215E+01 -3.15442896E+00  1.90650891E+01
  30   30   30     Hg   80  --   1.65908061E+02  7.36023534E+01 -8.86735306E+00  1.90807133E+01
  31   31   31     Hg   80  --   1.49260585E+02  7.26653464E+01  7.10094044E-01  1.90502413E+01
  32   32   32     Bi   83  --   1.34825244E+02  7.42956110E+01  1.12585769E+00  1.52068176E+01
  33   33   33     Bi   83  --   1.36590174E+02  7.71228749E+01 -1.93812672E+00  1.52289811E+01
  34   34   34     Bi   83  --   1.35262831E+02  8.06812013E+01  2.13427057E+00  1.52129639E+01
  35   35   35     Bi   83  --   1.35187235E+02  9.31050780E+01 -7.29677693E+00  1.52148520E+01
  36   36   36     Bi   83  --   1.36341141E+02  7.48936559E+01 -4.31602926E+00  1.52270020E+01
------------------------------------------------------------------------------------------------
  Sum                            6.64045582E+03  1.11283726E+03  5.29976063E-12  3.41000007E+02
```

The error bar is the root of the sum of the squares of the two changes in each element's mean. It covers the settings and the choice between these two functionals, and not the choice of how to divide space.

| Element | First run (e) | Lighter settings (e) | HSE06 (e) | ± |
| --- | --- | --- | --- | --- |
| Hg | +0.908 | +0.910 | +0.935 | 0.025 |
| Bi | +1.744 | +1.750 | +1.782 | 0.033 |
| Cl | -0.409 | -0.410 | -0.418 | 0.009 |

Hirshfeld's rule divides space otherwise. It shares the density at each point among the atoms in proportion to their free, neutral densities, and usually gives smaller charges. Here it was applied to the smooth valence density of the first run.

```
* Integrated atomic properties
# Integrable properties 1 to 4
# Id   cp   ncp   Name  Z   mult     Volume            Pop             Lap          electrons
  1    1    1      Cl   17  --   1.66357514E+02  1.69524401E+01 -3.48611298E-01  7.16063284E+00
  2    2    2      Cl   17  --   1.55578851E+02  1.78357327E+01 -8.80964386E-01  7.21099254E+00
  3    3    3      Cl   17  --   1.91026330E+02  1.69627758E+01 -3.47267449E-01  7.20755270E+00
  4    4    4      Cl   17  --   1.97626107E+02  1.66146173E+01 -1.12830832E-01  6.99871840E+00
  5    5    5      Cl   17  --   1.55870449E+02  1.77679421E+01 -8.86658203E-01  7.19328359E+00
  6    6    6      Cl   17  --   1.88684311E+02  1.67656568E+01 -7.68365945E-02  6.99213791E+00
  7    7    7      Cl   17  --   2.14824731E+02  1.66569129E+01  3.77230874E-02  7.00089718E+00
  8    8    8      Cl   17  --   1.59299998E+02  1.68117225E+01 -8.37879809E-01  7.18336310E+00
  9    9    9      Cl   17  --   1.68713593E+02  1.71076223E+01 -7.74623973E-01  7.20090558E+00
  10   10   10     Cl   17  --   1.57661337E+02  1.71721135E+01 -4.98365708E-01  7.20108155E+00
  11   11   11     Cl   17  --   1.78446520E+02  1.67792033E+01 -4.45850885E-01  7.08948510E+00
  12   12   12     Cl   17  --   1.76692546E+02  1.71413779E+01 -7.34472350E-01  7.16994157E+00
  13   13   13     Cl   17  --   1.89224627E+02  1.77383128E+01 -3.56907979E-01  7.10783560E+00
  14   14   14     Cl   17  --   2.10421520E+02  1.66406217E+01  4.11725098E-02  7.00210182E+00
  15   15   15     Cl   17  --   1.77643520E+02  1.70942844E+01 -3.61083444E-01  7.16449479E+00
  16   16   16     Cl   17  --   1.55221519E+02  1.77126488E+01 -8.58712470E-01  7.20311067E+00
  17   17   17     Cl   17  --   1.83038143E+02  1.69982813E+01 -2.54661405E-01  7.17152966E+00
  18   18   18     Cl   17  --   1.63984160E+02  1.70932298E+01 -8.22020320E-01  7.20331679E+00
  19   19   19     Cl   17  --   1.52559830E+02  1.73020420E+01 -8.34934088E-01  7.18457860E+00
  20   20   20     Cl   17  --   1.90890722E+02  1.70305867E+01 -6.05344630E-01  7.21451559E+00
  21   21   21     Cl   17  --   1.96189378E+02  1.68186231E+01 -6.18273542E-01  7.20705330E+00
  22   22   22     Cl   17  --   1.58611939E+02  1.71557137E+01 -8.49331754E-01  7.16905488E+00
  23   23   23     Cl   17  --   1.74527847E+02  1.69756065E+01 -7.10802686E-01  7.18483272E+00
  24   24   24     Cl   17  --   1.57692909E+02  1.91343046E+01 -5.21577400E-01  7.17518167E+00
  25   25   25     Cl   17  --   2.05670473E+02  1.69875867E+01 -7.29648016E-02  7.01312570E+00
  26   26   26     Cl   17  --   1.83368666E+02  1.74417185E+01 -7.17676110E-01  7.17638599E+00
  27   27   27     Cl   17  --   1.66796343E+02  1.80764498E+01 -8.33901684E-01  7.19081610E+00
  28   28   28     Cl   17  --   1.75881441E+02  1.69734433E+01 -1.14014504E-01  6.98993987E+00
  29   29   29     Hg   80  --   1.96198273E+02  7.36887206E+01  6.48732829E-01  1.96006241E+01
  30   30   30     Hg   80  --   2.10969621E+02  7.46304694E+01  5.16725063E-01  1.95673667E+01
  31   31   31     Hg   80  --   1.95620274E+02  7.34600869E+01  6.81920359E-01  1.95899512E+01
  32   32   32     Bi   83  --   2.15837570E+02  8.12976525E+01  2.51478691E+00  1.64470862E+01
  33   33   33     Bi   83  --   2.27763904E+02  8.45275657E+01  2.56248847E+00  1.64771887E+01
  34   34   34     Bi   83  --   2.13489435E+02  8.19060009E+01  2.49579190E+00  1.64448408E+01
  35   35   35     Bi   83  --   2.13203048E+02  8.27971804E+01  2.50275404E+00  1.64489905E+01
  36   36   36     Bi   83  --   2.14868374E+02  8.18055473E+01  2.47447313E+00  1.64570878E+01
------------------------------------------------------------------------------------------------
  Sum                            6.64045582E+03  1.11585479E+03 -5.36084066E-10  3.41000002E+02
```

critic2 took 12.7 s, reading the grids included, with 16 threads (AMD EPYC).

| Element | Valence | Mean N | Hirshfeld charge (e) | Bader charge (e) |
| --- | --- | --- | --- | --- |
| Hg | 20 | 19.586 | +0.414 | +0.908 |
| Bi | 17 | 16.455 | +0.545 | +1.744 |
| Cl | 7 | 7.142 | -0.142 | -0.409 |

The nominal charges are oxidation states that were assumed with the composition, and not calculated, so they need not be this structure's. Against them the mean Bader charges are Hg +0.91 for +1 (91%), Bi +1.74 for +5 (35%) and Cl -0.41 for -1 (41%).

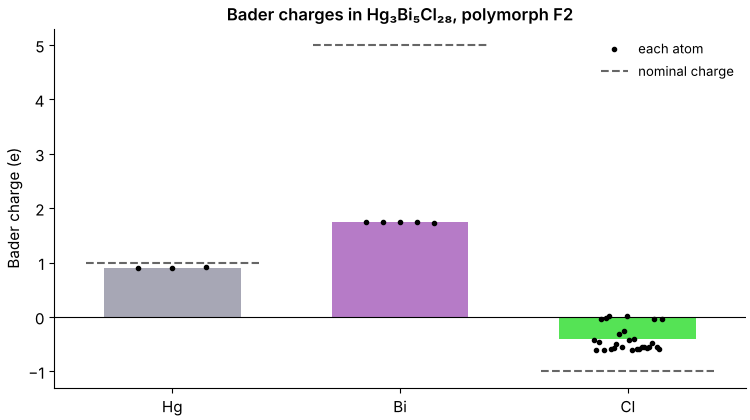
The Bader charge of each atom (dots) and each element's mean (bars), with the assumed nominal charges (dashed).

Neighbours are pairs with no third atom in the sphere that they span, and within 1.2 times either atom's nearest distance, with each distance scaled by the two covalent radii. A contact with under a fifth of the density of the densest one between the same elements is left out, as is one whose line dips twice. Along each pair's straight line the density of all electrons was interpolated, and its least value found. That lies close to the bond critical point of an unbent bond. It is low where closed shells touch, and higher where electrons are shared. Its place divides the distance into two radii.

| Pair | Distance (Å) | In the cell | Least density (e/Å³) | First radius (Å) | Second radius (Å) |
| --- | --- | --- | --- | --- | --- |
| Cl14–Cl28 | 2.002 | 1 | 1.099 | 1.00 | 1.00 |
| Cl4–Cl7 | 2.006 | 1 | 1.091 | 1.00 | 1.00 |
| Cl25–Cl6 | 2.029 | 1 | 1.044 | 1.01 | 1.01 |
| Cl11–Cl13 | 2.672 | 1 | 0.279 | 1.34 | 1.34 |
| Hg2–Cl1 | 2.295 | 1 | 0.722 | 1.15 | 1.15 |
| Hg2–Cl15 | 2.296 | 1 | 0.719 | 1.15 | 1.15 |
| Hg1–Cl17 | 2.348 | 1 | 0.647 | 1.17 | 1.17 |
| Hg3–Cl3 | 2.384 | 1 | 0.597 | 1.19 | 1.19 |
| Hg1–Cl24 | 2.391 | 1 | 0.590 | 1.20 | 1.20 |
| Hg3–Cl10 | 2.414 | 1 | 0.562 | 1.21 | 1.21 |
| Hg3–Cl17 | 2.814 | 1 | 0.245 | 1.41 | 1.41 |
| Hg1–Cl20 | 2.846 | 1 | 0.228 | 1.42 | 1.42 |
| Hg3–Cl21 | 2.850 | 1 | 0.225 | 1.43 | 1.43 |
| Bi1–Cl26 | 2.537 | 1 | 0.484 | 1.24 | 1.29 |
| Bi5–Cl23 | 2.544 | 1 | 0.479 | 1.25 | 1.30 |
| Bi2–Cl21 | 2.554 | 1 | 0.465 | 1.25 | 1.30 |
| Bi2–Cl20 | 2.557 | 1 | 0.465 | 1.25 | 1.30 |
| Bi4–Cl12 | 2.567 | 1 | 0.456 | 1.26 | 1.31 |
| Bi3–Cl9 | 2.589 | 1 | 0.435 | 1.27 | 1.32 |
| Bi4–Cl19 | 2.600 | 1 | 0.428 | 1.27 | 1.33 |
| Bi3–Cl27 | 2.618 | 1 | 0.413 | 1.28 | 1.34 |
| Bi5–Cl18 | 2.620 | 1 | 0.410 | 1.28 | 1.34 |
| Bi3–Cl8 | 2.623 | 1 | 0.409 | 1.29 | 1.34 |
| Bi5–Cl22 | 2.624 | 1 | 0.408 | 1.29 | 1.34 |
| Bi4–Cl16 | 2.631 | 1 | 0.402 | 1.29 | 1.34 |
| Bi2–Cl11 | 2.636 | 1 | 0.397 | 1.29 | 1.34 |
| Bi1–Cl2 | 2.676 | 1 | 0.368 | 1.31 | 1.36 |
| Bi1–Cl5 | 2.690 | 1 | 0.357 | 1.32 | 1.37 |
| Bi1–Cl12 | 2.934 | 1 | 0.225 | 1.47 | 1.47 |
| Bi2–Cl13 | 3.000 | 1 | 0.189 | 1.50 | 1.50 |
| Bi5–Cl5 | 3.001 | 1 | 0.188 | 1.47 | 1.53 |
| Bi2–Cl15 | 3.010 | 1 | 0.185 | 1.50 | 1.50 |
| Bi2–Cl1 | 3.025 | 1 | 0.182 | 1.51 | 1.51 |
| Bi1–Cl22 | 3.029 | 1 | 0.178 | 1.48 | 1.54 |
| Bi2–Cl24 | 3.053 | 1 | 0.172 | 1.50 | 1.56 |
| Bi3–Cl23 | 3.055 | 1 | 0.178 | 1.53 | 1.53 |
| Bi5–Cl9 | 3.060 | 1 | 0.174 | 1.53 | 1.53 |
| Bi4–Cl26 | 3.062 | 1 | 0.174 | 1.53 | 1.53 |
| Bi1–Cl27 | 3.084 | 1 | 0.159 | 1.51 | 1.57 |
| Bi5–Cl8 | 3.105 | 1 | 0.161 | 1.55 | 1.55 |
| Bi4–Cl5 | 3.113 | 1 | 0.158 | 1.56 | 1.56 |
| Bi3–Cl2 | 3.143 | 1 | 0.141 | 1.54 | 1.60 |

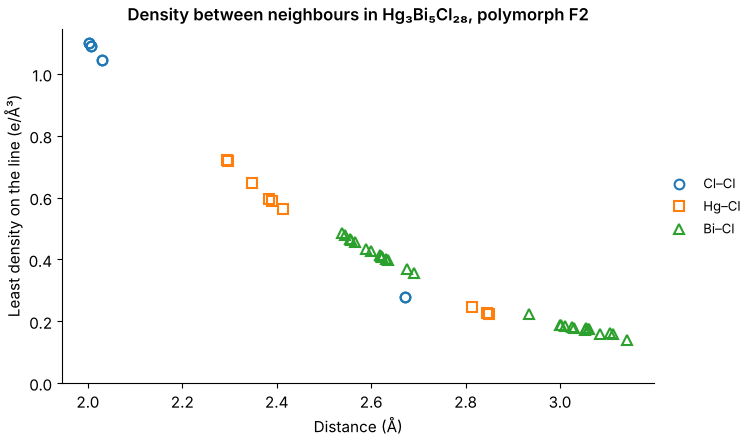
The least electron density on the straight line between each pair of neighbours, against their distance.

This is the density in e/Å³ along the densest contact of each pair of elements, against the share of the way from the first atom to the second.

| Share | Cl–Cl, 2.00 Å | Hg–Cl, 2.29 Å | Bi–Cl, 2.54 Å |
| --- | --- | --- | --- |
| 0.15 | 15.2 | 43.4 | 30.6 |
| 0.20 | 3.89 | 16.8 | 13.7 |
| 0.25 | 2 | 8.41 | 5.88 |
| 0.30 | 1.63 | 4.06 | 2.53 |
| 0.35 | 1.42 | 2.03 | 1.22 |
| 0.40 | 1.24 | 1.16 | 0.712 |
| 0.45 | 1.13 | 0.815 | 0.524 |
| 0.50 | 1.1 | 0.722 | 0.485 |
| 0.55 | 1.14 | 0.776 | 0.545 |
| 0.60 | 1.26 | 0.937 | 0.695 |
| 0.65 | 1.45 | 1.19 | 0.943 |
| 0.70 | 1.67 | 1.52 | 1.3 |
| 0.75 | 2.04 | 1.86 | 1.71 |
| 0.80 | 3.91 | 2.56 | 2.17 |
| 0.85 | 15.2 | 7.91 | 4.95 |

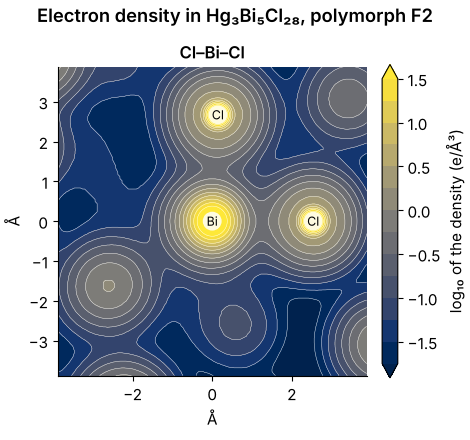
The density of all electrons in a plane through Cl–Bi–Cl, with contours a quarter of a decade apart. Atoms within 0.35 Å of a plane are labelled.

The electron localisation function, ELF, is near 1 where electrons pair, 0.5 in a uniform gas, and near 0 between closed shells. It was found from the smooth valence orbitals, as the mean of the two spins', on a grid of 48×60×90 points, so it is only qualitative near a nucleus, and means nothing inside the cores. These are its values along the same lines.

| Share | Cl–Cl | Hg–Cl | Bi–Cl |
| --- | --- | --- | --- |
| 0.25 | 0.50 | 0.55 | 0.19 |
| 0.30 | 0.63 | 0.46 | 0.30 |
| 0.35 | 0.70 | 0.35 | 0.38 |
| 0.40 | 0.74 | 0.26 | 0.34 |
| 0.45 | 0.75 | 0.24 | 0.29 |
| 0.50 | 0.75 | 0.35 | 0.38 |
| 0.55 | 0.76 | 0.56 | 0.58 |
| 0.60 | 0.75 | 0.74 | 0.73 |
| 0.65 | 0.73 | 0.80 | 0.81 |
| 0.70 | 0.66 | 0.80 | 0.83 |
| 0.75 | 0.53 | 0.74 | 0.80 |

| Pair | Mean ELF where the density is least |
| --- | --- |
| Cl–Cl | 0.64 |
| Hg–Cl | 0.26 |
| Bi–Cl | 0.25 |

Its maxima above 0.6 that lie over 0.45 Å from every nucleus mark bonding pairs, lone pairs, or the closed outer shell of an anion or a cation. One this close to a heavy atom can lie inside its core. In a void with almost no density the function is unreliable. Those over 0.5 Å beyond the nearest atom's covalent radius aren't listed. This is the highest beside each site.

| Nearest site | ELF | Fractional position | Distance (Å) | Next nearest | Its distance (Å) |
| --- | --- | --- | --- | --- | --- |
| Cl7 | 0.94 | 0.208 0.100 0.933 | 0.80 | Cl4 | 2.30 |
| Cl14 | 0.94 | 0.708 0.167 0.933 | 0.80 | Cl28 | 2.32 |
| Cl28 | 0.94 | 0.646 0.950 0.000 | 0.81 | Cl14 | 2.34 |
| Cl25 | 0.94 | 0.021 0.583 0.944 | 0.79 | Cl6 | 2.35 |
| Cl6 | 0.94 | 0.688 0.500 0.889 | 0.79 | Cl25 | 2.37 |
| Cl4 | 0.94 | 0.062 0.883 0.989 | 0.75 | Cl7 | 2.28 |
| Cl17 | 0.91 | 0.083 0.100 0.611 | 0.76 | Hg1 | 2.68 |
| Cl15 | 0.91 | 0.938 0.300 0.656 | 0.77 | Hg2 | 2.58 |
| Cl1 | 0.91 | 0.354 0.400 0.556 | 0.78 | Hg2 | 2.67 |
| Cl3 | 0.91 | 0.604 0.083 0.711 | 0.78 | Hg3 | 2.74 |
| Cl19 | 0.91 | 0.375 0.450 0.422 | 0.78 | Cl1 | 2.81 |
| Cl11 | 0.91 | 0.500 0.633 0.967 | 0.76 | Cl13 | 2.82 |
| Cl22 | 0.91 | 0.917 0.200 0.122 | 0.74 | Cl28 | 2.90 |
| Cl24 | 0.91 | 0.188 0.600 0.511 | 0.77 | Hg1 | 2.71 |
| Cl8 | 0.91 | 0.417 0.183 0.122 | 0.77 | Bi3 | 2.98 |
| Cl23 | 0.91 | 0.021 0.217 0.433 | 0.82 | Bi5 | 2.88 |
| Cl12 | 0.91 | 0.375 0.583 0.122 | 0.80 | Cl11 | 2.64 |
| Cl27 | 0.91 | 0.229 0.817 0.122 | 0.75 | Cl4 | 2.90 |
| Cl5 | 0.91 | 0.896 0.433 0.422 | 0.79 | Cl24 | 3.01 |
| Cl26 | 0.91 | 0.854 0.583 0.111 | 0.82 | Bi1 | 2.89 |
| Cl9 | 0.91 | 0.438 0.050 0.422 | 0.75 | Bi3 | 2.81 |
| Cl18 | 0.91 | 0.729 0.817 0.122 | 0.79 | Cl28 | 3.00 |
| Cl21 | 0.91 | 0.688 0.833 0.822 | 0.75 | Bi2 | 2.84 |
| Cl13 | 0.91 | 0.396 0.333 0.844 | 0.75 | Cl6 | 2.25 |
| Cl20 | 0.90 | 0.271 0.867 0.833 | 0.77 | Cl28 | 2.81 |
| Cl10 | 0.90 | 0.708 0.583 0.544 | 0.80 | Hg2 | 2.39 |
| Cl16 | 0.90 | 0.562 0.867 0.344 | 0.81 | Bi5 | 2.52 |
| Cl2 | 0.90 | 0.104 0.817 0.422 | 0.77 | Hg1 | 2.49 |

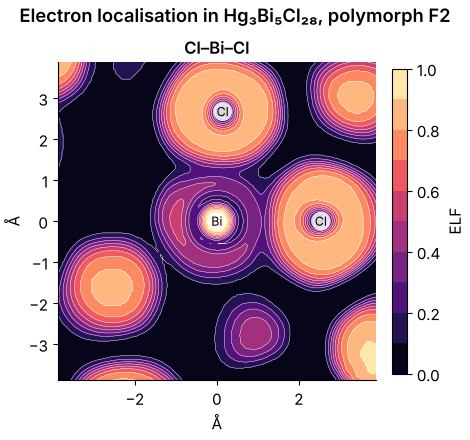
The electron localisation function of the valence electrons in a plane through Cl–Bi–Cl. Atoms within 0.35 Å of a plane are labelled, and values inside their cores mean nothing. Any specks or ragged edges where the density is low are numerical noise.

VASP averages an electron's electrostatic energy in the smooth density over a small sphere round each nucleus. Between atoms of one element, a lower energy tends to bind the core electrons more tightly. It isn't a core level, which also feels exchange and correlation, and the true shape of the atom's own shells inside its sphere. So calculated core levels can split by more or less. These are VASP's values in eV, with the atoms in order of atomic number.

```
 average (electrostatic) potential at core
       1-151.7082       2-151.5772       3-151.4650       4-152.3799       5-151.6442
       6-152.7694       7-152.3020       8-151.5722       9-151.6234      10-151.6482
      11-151.8677      12-151.5433      13-151.6495      14-152.3461      15-151.7460
      16-151.6308      17-151.5356      18-151.4792      19-151.6178      20-151.1093
      21-151.2588      22-151.7125      23-151.5117      24-151.7373      25-152.5019
      26-151.5342      27-151.6068      28-152.5175      29 -98.5388      30 -98.9976
      31 -98.5391      32 -65.8804      33 -65.4765      34 -65.9130      35 -65.8809
      36 -65.8258
```

| Site | Energy at the core (eV) | Below the element's mean (eV) | Madelung potential of the Bader charges (V) | Of the nominal charges (V) |
| --- | --- | --- | --- | --- |
| Hg1 | -98.539 | -0.15 | -7.31 | -13.92 |
| Hg2 | -98.998 | +0.31 | -7.36 | -15.74 |
| Hg3 | -98.539 | -0.15 | -7.47 | -13.68 |
| Bi1 | -65.880 | +0.09 | -11.01 | -15.76 |
| Bi2 | -65.477 | -0.32 | -12.04 | -42.22 |
| Bi3 | -65.913 | +0.12 | -10.88 | -16.60 |
| Bi4 | -65.881 | +0.09 | -10.93 | -15.50 |
| Bi5 | -65.826 | +0.03 | -10.81 | -16.49 |
| Cl1 | -151.708 | -0.06 | +3.49 | +4.93 |
| Cl2 | -151.577 | -0.19 | +7.35 | +28.16 |
| Cl3 | -151.465 | -0.31 | +3.71 | -2.35 |
| Cl4 | -152.380 | +0.61 | -1.36 | -5.78 |
| Cl5 | -151.644 | -0.13 | +7.21 | +29.22 |
| Cl6 | -152.769 | +1.00 | -1.67 | -13.83 |
| Cl7 | -152.302 | +0.53 | -2.85 | -13.19 |
| Cl8 | -151.572 | -0.20 | +6.70 | +23.03 |
| Cl9 | -151.623 | -0.15 | +6.29 | +24.20 |
| Cl10 | -151.648 | -0.12 | +5.21 | +11.55 |
| Cl11 | -151.868 | +0.10 | +1.30 | -3.02 |
| Cl12 | -151.543 | -0.23 | +5.05 | +18.55 |
| Cl13 | -151.649 | -0.12 | +0.25 | -10.19 |
| Cl14 | -152.346 | +0.57 | -2.43 | -12.87 |
| Cl15 | -151.746 | -0.03 | +3.64 | +3.09 |
| Cl16 | -151.631 | -0.14 | +7.28 | +28.06 |
| Cl17 | -151.536 | -0.24 | +2.50 | -3.14 |
| Cl18 | -151.479 | -0.29 | +6.33 | +22.99 |
| Cl19 | -151.618 | -0.15 | +6.88 | +28.83 |
| Cl20 | -151.109 | -0.66 | +4.60 | -2.53 |
| Cl21 | -151.259 | -0.51 | +4.72 | -1.47 |
| Cl22 | -151.713 | -0.06 | +6.73 | +23.09 |
| Cl23 | -151.512 | -0.26 | +5.55 | +23.79 |
| Cl24 | -151.737 | -0.03 | +5.14 | +11.46 |
| Cl25 | -152.502 | +0.73 | -1.51 | -11.00 |
| Cl26 | -151.534 | -0.24 | +5.18 | +17.64 |
| Cl27 | -151.607 | -0.16 | +6.43 | +23.17 |
| Cl28 | -152.518 | +0.75 | -1.29 | -5.51 |

The Madelung potentials are Ewald sums over point charges at the other nuclei. A higher one binds electrons more tightly, but it leaves out the atom's own charge and the shapes of its neighbours, so it need not follow small shifts. Their energy, E = ½ Σ qV, is -2.48 eV per atom with the Bader charges and -11.29 with the nominal ones.

## Thermal expansion and heat capacity of polymorph F2

The phonons here are calculated in the learned interatomic potential that was used for the structure search.

A harmonic crystal doesn't expand. A real one does because its frequencies change with strain, so that straining it can lower the phonons' free energy at the cost of some elastic energy. Two routes are taken. The first expands to first order about the static structure, which gives every direction. The second finds the least of the free energy over several volumes, which also gives the bulk modulus against temperature, but it keeps the static shape of the cell at each volume. Neither includes the change of frequency that the phonons' own amplitudes bring.

Polymorph F2's values are those of ordering F2-1 (P1, 36 atoms) alone. It stands for 100% of the weight at 300 K, which is its own and that of any other orderings that weren't calculated and are assigned to it. It is periodic, so disorder among the sites isn't included.

### Polymorph F2

The ordering (P1, 36 atoms) was taken from DFT and relaxed again in the learned potential, since phonons need a structure at rest in the forces that are used. Its volume went from 27.334 to 28.231 Å³ per atom, a change of 3.3%, and the furthest that an atom moved within the cell was 0.251 Å. The conventional cell is then a = 8.156, b = 9.937 and c = 14.260 Å, with α = 102.0°, β = 97.7° and γ = 112.3°.

The force constants come from moving each of the 36 atoms of the primitive cell by ±0.02 Å along three axes, in a supercell of 1512 atoms whose shortest repeat is 36.6 Å. On a mesh of 10×8×6 wave vectors, which avoids Γ, the frequencies reach 16.60 THz and average 4.22 THz. As interpolated, the lowest is imaginary, at 0.04i THz, and the 0.02% of the modes that are imaginary or under 0.1 THz are left out of every sum.

The softest interpolated modes were calculated again in supercells that hold their wave vectors, which are given in the conventional cell's reciprocal axes.

| q | Atoms in the supercell | Lowest mode as interpolated (THz) | Calculated directly (THz) |
| --- | --- | --- | --- |
| (0, 0, −1/3) | 108 | 0.14i | 0.16 |
| (0, 0, 1/2) | 72 | 0.16i | 0.19 |

The mesh's modes are spread as follows, per atom of the crystal. Each mode is divided among the elements by their shares of its kinetic energy.

| Frequency (THz) | All | Cl | Hg | Bi |
| --- | --- | --- | --- | --- |
| 0.00 to 0.55 | 0.0663 | 0.0249 | 0.0141 | 0.0273 |
| 0.55 to 1.11 | 0.3236 | 0.1113 | 0.1017 | 0.1106 |
| 1.11 to 1.66 | 0.3782 | 0.1929 | 0.0747 | 0.1107 |
| 1.66 to 2.21 | 0.2701 | 0.1997 | 0.0216 | 0.0488 |
| 2.21 to 2.77 | 0.2353 | 0.2060 | 0.0061 | 0.0233 |
| 2.77 to 3.32 | 0.3137 | 0.2920 | 0.0048 | 0.0169 |
| 3.32 to 3.87 | 0.2499 | 0.2337 | 0.0031 | 0.0130 |
| 3.87 to 4.43 | 0.1878 | 0.1762 | 0.0018 | 0.0098 |
| 4.43 to 4.98 | 0.1819 | 0.1739 | 0.0012 | 0.0068 |
| 4.98 to 5.53 | 0.0984 | 0.0963 | 0.0002 | 0.0019 |
| 5.53 to 6.09 | 0.0263 | 0.0256 | 0.0001 | 0.0006 |
| 6.09 to 6.64 | 0.0015 | 0.0015 | 0.0000 | 0.0000 |
| 7.19 to 7.75 | 0.0376 | 0.0344 | 0.0000 | 0.0032 |
| 7.75 to 8.30 | 0.1581 | 0.1408 | 0.0002 | 0.0171 |
| 8.30 to 8.85 | 0.1097 | 0.0981 | 0.0002 | 0.0115 |
| 8.85 to 9.41 | 0.1366 | 0.1252 | 0.0004 | 0.0110 |
| 9.41 to 9.96 | 0.0302 | 0.0264 | 0.0000 | 0.0038 |
| 9.96 to 10.51 | 0.0525 | 0.0462 | 0.0062 | 0.0001 |
| 10.51 to 11.07 | 0.0308 | 0.0240 | 0.0067 | 0.0000 |
| 11.07 to 11.62 | 0.0056 | 0.0042 | 0.0014 | 0.0000 |
| 11.62 to 12.17 | 0.0222 | 0.0167 | 0.0055 | 0.0000 |
| 15.49 to 16.04 | 0.0278 | 0.0278 | 0.0000 | 0.0000 |
| 16.04 to 16.60 | 0.0556 | 0.0556 | 0.0000 | 0.0000 |

#### Heat capacity and entropy

With x = hν/kT, a mode adds k·x²eˣ/(eˣ − 1)² to the heat capacity, k[x/(eˣ − 1) − ln(1 − e⁻ˣ)] to the entropy, and hν/2 + kT ln(1 − e⁻ˣ) to the free energy. These are averaged over the mesh, and given per atom. The mean square frequency is 29.98 THz², which corresponds to a Debye temperature of (h/k)·√(5⟨ν²⟩/3) = 339 K.

| T (K) | Free energy (meV) | Energy (meV) | Entropy (k) | Cv (k) | Cv (J/(g K)) |
| --- | --- | --- | --- | --- | --- |
| 0 | 26.18 | 26.18 | 0.0000 | 0.0000 | 0.0000 |
| 30 | 25.62 | 27.16 | 0.5954 | 0.9044 | 0.1026 |
| 40 | 24.98 | 28.07 | 0.8978 | 1.2027 | 0.1364 |
| 50 | 24.08 | 29.22 | 1.1932 | 1.4462 | 0.1640 |
| 75 | 20.76 | 32.84 | 1.8683 | 1.8790 | 0.2131 |
| 100 | 16.09 | 37.21 | 2.4501 | 2.1607 | 0.2450 |
| 125 | 10.26 | 42.08 | 2.9544 | 2.3550 | 0.2671 |
| 150 | 3.41 | 47.31 | 3.3966 | 2.4930 | 0.2827 |
| 200 | −12.89 | 58.47 | 4.1403 | 2.6684 | 0.3026 |
| 250 | −32.07 | 70.20 | 4.7475 | 2.7691 | 0.3140 |
| 300 | −53.66 | 82.28 | 5.2583 | 2.8312 | 0.3211 |
| 350 | −77.29 | 94.57 | 5.6980 | 2.8717 | 0.3257 |
| 400 | −102.68 | 107.01 | 6.0834 | 2.8995 | 0.3288 |
| 450 | −129.65 | 119.54 | 6.4261 | 2.9192 | 0.3311 |
| 500 | −158.01 | 132.15 | 6.7344 | 2.9337 | 0.3327 |
| 600 | −218.42 | 157.53 | 7.2712 | 2.9530 | 0.3349 |
| 700 | −283.10 | 183.03 | 7.7274 | 2.9650 | 0.3363 |
| 800 | −351.43 | 208.61 | 8.1238 | 2.9729 | 0.3372 |
| 900 | −422.98 | 234.26 | 8.4743 | 2.9783 | 0.3378 |
| 1000 | −497.38 | 259.94 | 8.7883 | 2.9823 | 0.3382 |

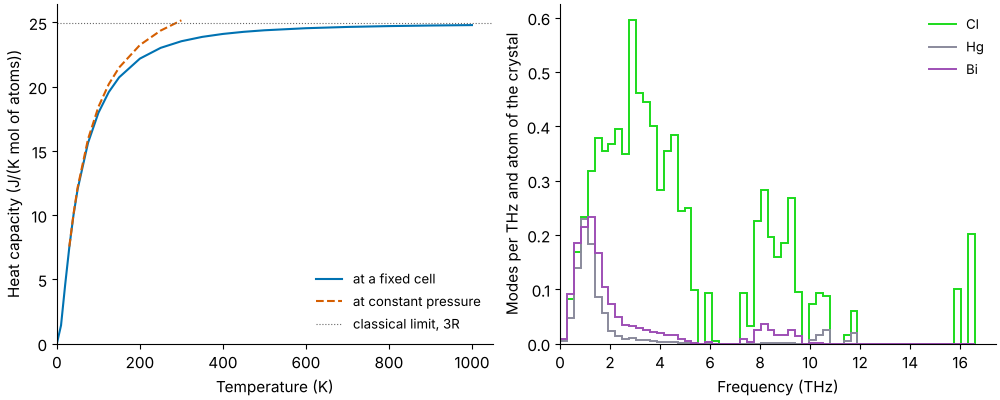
The lattice's heat capacity in F2 (left), and the density of the phonons from which it comes, divided among the elements by their shares of each mode's kinetic energy (right). The curve at constant pressure ends before the strain from warming passes 1.7% in the mean or 3% in one direction.

#### Stiffness

The cell was strained by ±0.6% in each of the six Voigt directions, with shears as engineering strains, and its atoms were relaxed each time. x, y and z are the Cartesian axes in which the conventional cell's unit vectors are a = (1.000, 0.000, 0.001), b = (−0.379, 0.925, −0.001), c = (−0.136, −0.280, 0.950). Stresses are in GPa, and positive in tension.

| Strain | xx | yy | zz | yz | xz | xy | Energy (meV/atom) | Largest shift (Å) |
| --- | --- | --- | --- | --- | --- | --- | --- | --- |
| +xx | 0.106 | 0.043 | 0.026 | 0.002 | −0.003 | −0.005 | 0.058 | 0.025 |
| −xx | −0.117 | −0.046 | −0.027 | −0.002 | 0.003 | 0.006 | 0.061 | 0.023 |
| +yy | 0.043 | 0.100 | 0.038 | 0.003 | 0.000 | −0.003 | 0.053 | 0.030 |
| −yy | −0.046 | −0.107 | −0.040 | −0.004 | 0.000 | 0.003 | 0.056 | 0.032 |
| +zz | 0.025 | 0.038 | 0.090 | −0.007 | −0.005 | 0.001 | 0.049 | 0.020 |
| −zz | −0.028 | −0.040 | −0.098 | 0.008 | 0.005 | −0.001 | 0.051 | 0.020 |
| +yz | 0.002 | 0.003 | −0.008 | 0.035 | 0.001 | 0.000 | 0.019 | 0.019 |
| −yz | −0.002 | −0.004 | 0.007 | −0.036 | −0.001 | 0.000 | 0.019 | 0.018 |
| +xz | −0.003 | 0.000 | −0.005 | 0.001 | 0.015 | 0.002 | 0.008 | 0.030 |
| −xz | 0.003 | 0.000 | 0.004 | −0.001 | −0.015 | −0.002 | 0.009 | 0.030 |
| +xy | −0.006 | −0.005 | 0.000 | 0.000 | 0.002 | 0.053 | 0.029 | 0.019 |
| −xy | 0.004 | 0.002 | −0.001 | 0.000 | −0.002 | −0.053 | 0.028 | 0.020 |

Each column of the stiffness is the difference between two such stresses over 0.012. So C₁₁ = (0.106 − (−0.117))/0.012 = 18.5 GPa. Making the matrix symmetric and giving it the relaxed structure's symmetry changes no entry by more than 0.1 GPa.

| C (GPa) | xx | yy | zz | yz | xz | xy |
| --- | --- | --- | --- | --- | --- | --- |
| xx | 18.5 | 7.4 | 4.4 | 0.4 | −0.5 | −0.9 |
| yy | 7.4 | 17.3 | 6.5 | 0.5 | 0.0 | −0.6 |
| zz | 4.4 | 6.5 | 15.7 | −1.3 | −0.7 | 0.1 |
| yz | 0.4 | 0.5 | −1.3 | 5.9 | 0.2 | 0.0 |
| xz | −0.5 | 0.0 | −0.7 | 0.2 | 2.6 | 0.3 |
| xy | −0.9 | −0.6 | 0.1 | 0.0 | 0.3 | 8.8 |

Its least eigenvalue is 2.5 GPa, so it resists every strain. Its inverse is the compliance S, and one over the sum of S's upper left nine entries is the static bulk modulus under even pressure, 9.6 GPa.

#### Grüneisen parameters

The force constants were calculated again in each of the twelve strained cells. A mode with eigenvector e and angular frequency ω then has γᵢ = −⟨e|∂D/∂εᵢ|e⟩/(2ω²) = −∂ln ω/∂εᵢ, where D is the dynamical matrix, and its volume parameter is the mean of γ along x, y and z. The optical modes at Γ are these. Modes within 0.005 THz share their mean. No separate long-range electric term is added to the phonons, so the splitting of longitudinal from transverse optical modes is missing at Γ and rough near it.

| Mode | THz | Mostly | γ xx | γ yy | γ zz | γ volume |
| --- | --- | --- | --- | --- | --- | --- |
| 4 | 0.47 | Cl 61% | −1.55 | −1.69 | 3.71 | 0.15 |
| 5 | 0.52 | Bi 45% | 0.43 | 1.39 | 4.84 | 2.22 |
| 6 | 0.65 | Cl 46% | 2.42 | 1.67 | 1.31 | 1.80 |
| 7 | 0.74 | Hg 39% | 1.66 | 3.75 | 2.24 | 2.55 |
| 8 | 0.77 | Bi 56% | 1.06 | 2.72 | 0.32 | 1.37 |
| 9 | 0.85 | Bi 49% | −0.82 | 2.74 | 1.94 | 1.29 |
| 10 | 0.90 | Bi 39% | −0.63 | 1.09 | 1.45 | 0.64 |
| 11 | 1.01 | Cl 52% | 0.40 | 1.60 | 1.63 | 1.21 |
| 12 | 1.03 | Cl 44% | 1.44 | 1.30 | 2.06 | 1.60 |
| 13 | 1.06 | Hg 44% | −0.14 | 0.68 | 3.24 | 1.26 |
| 14 | 1.10 | Hg 53% | 0.42 | 1.29 | 1.24 | 0.99 |
| 15 | 1.13 | Hg 48% | 0.59 | 0.59 | 2.61 | 1.27 |
| 16 | 1.15 | Cl 41% | 0.95 | 2.33 | 2.38 | 1.89 |
| 17 | 1.19 | Bi 52% | 0.31 | 3.52 | 1.06 | 1.63 |
| 18 | 1.24 | Bi 56% | 0.29 | 1.47 | 1.25 | 1.00 |
| 19 | 1.27 | Cl 43% | 0.68 | 1.67 | 2.31 | 1.56 |
| 20 | 1.33 | Cl 42% | 1.27 | 1.51 | 1.14 | 1.31 |
| 21 | 1.35 | Bi 42% | 0.60 | 1.15 | 2.48 | 1.41 |
| 22 | 1.39 | Cl 57% | 1.22 | 0.98 | 2.78 | 1.66 |
| 23 | 1.43 | Cl 70% | 1.03 | 4.53 | 2.69 | 2.75 |
| 24 | 1.48 | Bi 57% | 1.00 | 1.67 | 1.29 | 1.32 |
| 25 | 1.53 | Cl 56% | 2.35 | 1.09 | 2.24 | 1.89 |
| 26 | 1.53 | Cl 82% | 2.35 | 1.09 | 2.24 | 1.89 |
| 27 | 1.62 | Cl 86% | 1.78 | 1.74 | 3.45 | 2.32 |
| 28 | 1.66 | Bi 49% | 0.29 | 5.20 | 1.98 | 2.49 |
| 29 | 1.71 | Cl 69% | 1.66 | 0.76 | 2.90 | 1.78 |
| 30 | 1.73 | Cl 72% | 3.63 | 1.08 | 2.29 | 2.34 |
| 31 | 1.80 | Cl 68% | 3.16 | 1.28 | 1.33 | 1.92 |
| 32 | 1.85 | Cl 72% | 2.36 | 1.34 | 1.50 | 1.73 |
| 33 | 1.92 | Cl 79% | 2.15 | 1.79 | 2.20 | 2.05 |
| 34 | 1.97 | Cl 82% | 3.06 | 1.13 | 1.70 | 1.96 |
| 35 | 2.05 | Cl 84% | 2.17 | 1.72 | 1.97 | 1.95 |
| 36 | 2.09 | Cl 83% | 2.41 | 0.08 | 1.78 | 1.42 |
| 37 | 2.10 | Cl 81% | 1.36 | 0.57 | 1.66 | 1.20 |
| 38 | 2.18 | Cl 64% | 3.90 | 0.86 | 1.29 | 2.02 |
| 39 | 2.24 | Cl 90% | 1.24 | 1.79 | 1.93 | 1.65 |
| 40 | 2.30 | Cl 87% | 1.88 | 1.74 | 2.21 | 1.94 |
| 41 | 2.32 | Cl 89% | 2.70 | 1.74 | 1.95 | 2.13 |
| 42 | 2.37 | Cl 94% | 2.98 | 1.31 | 1.79 | 2.02 |
| 43 | 2.43 | Cl 96% | 3.35 | 1.41 | 1.20 | 1.99 |
| 44 | 2.55 | Cl 92% | 2.17 | 1.69 | 1.27 | 1.71 |
| 45 | 2.63 | Cl 92% | 1.34 | 1.95 | 2.51 | 1.93 |
| 46 | 2.76 | Cl 89% | 1.25 | 0.75 | 1.07 | 1.02 |
| 47 | 2.83 | Cl 96% | 1.49 | 1.50 | 1.08 | 1.35 |
| 48 | 2.86 | Cl 94% | 2.26 | 1.88 | 1.55 | 1.90 |
| 49 | 2.87 | Cl 93% | 2.15 | 1.44 | 1.66 | 1.75 |
| 50 | 2.95 | Cl 96% | 1.71 | 1.61 | 1.26 | 1.52 |
| 51 | 3.00 | Cl 91% | 1.43 | 1.66 | 1.07 | 1.39 |
| 52 | 3.00 | Cl 91% | 1.97 | 1.41 | 1.16 | 1.51 |
| 53 | 3.03 | Cl 95% | 2.30 | 1.35 | 1.37 | 1.67 |
| 54 | 3.07 | Cl 93% | 1.31 | 1.68 | 1.17 | 1.38 |
| 55 | 3.13 | Cl 92% | 1.80 | 1.86 | 1.65 | 1.77 |
| 56 | 3.26 | Cl 84% | 1.46 | 2.34 | 0.90 | 1.57 |
| 57 | 3.28 | Cl 82% | 2.11 | 2.74 | 0.81 | 1.88 |
| 58 | 3.30 | Cl 91% | 1.03 | 1.27 | 2.26 | 1.52 |
| 59 | 3.44 | Cl 94% | 1.25 | 1.47 | 1.35 | 1.36 |
| 60 | 3.48 | Cl 83% | 1.13 | 2.61 | 1.19 | 1.64 |
| 61 | 3.52 | Cl 93% | 2.11 | 2.40 | 1.17 | 1.90 |
| 62 | 3.64 | Cl 96% | 1.58 | 1.83 | 1.06 | 1.49 |
| 63 | 3.70 | Cl 93% | 1.54 | 1.24 | 1.85 | 1.54 |
| 64 | 3.73 | Cl 88% | 0.93 | 1.16 | 0.62 | 0.90 |
| 65 | 3.77 | Cl 93% | 1.65 | 2.03 | 0.63 | 1.44 |
| 66 | 3.84 | Cl 90% | 0.73 | 1.44 | 1.01 | 1.06 |
| 67 | 3.94 | Cl 94% | 0.54 | 1.51 | 0.62 | 0.89 |
| 68 | 3.95 | Cl 93% | 1.14 | 1.66 | 1.10 | 1.30 |
| 69 | 4.01 | Cl 95% | 1.17 | 1.67 | 0.84 | 1.22 |
| 70 | 4.09 | Cl 93% | 0.82 | 1.40 | 0.76 | 0.99 |
| 71 | 4.18 | Cl 95% | 0.94 | 1.29 | 1.02 | 1.08 |
| 72 | 4.28 | Cl 94% | 1.04 | 1.40 | 1.15 | 1.20 |
| 73 | 4.32 | Cl 97% | 1.14 | 1.38 | 1.59 | 1.37 |
| 74 | 4.42 | Cl 98% | 0.81 | 1.59 | 0.96 | 1.12 |
| 75 | 4.47 | Cl 95% | 0.65 | 1.71 | 0.94 | 1.10 |
| 76 | 4.58 | Cl 95% | 0.99 | 1.19 | 1.58 | 1.25 |
| 77 | 4.61 | Cl 98% | 0.78 | 1.17 | 1.16 | 1.04 |
| 78 | 4.74 | Cl 97% | 0.75 | 2.10 | 0.44 | 1.10 |
| 79 | 4.79 | Cl 97% | 1.01 | 1.55 | 0.73 | 1.10 |
| 80 | 4.92 | Cl 99% | 0.89 | 1.66 | 1.21 | 1.25 |
| 81 | 4.99 | Cl 99% | 0.90 | 1.83 | 0.55 | 1.09 |
| 82 | 5.14 | Cl 99% | 1.06 | 1.68 | 0.56 | 1.10 |
| 83 | 5.30 | Cl 99% | 0.84 | 1.93 | 0.55 | 1.11 |
| 84 | 6.11 | Cl 97% | −0.16 | 0.86 | 0.51 | 0.40 |
| 85 | 7.37 | Cl 91% | −0.61 | −0.87 | −0.18 | −0.55 |
| 86 | 7.73 | Cl 90% | −0.43 | −0.90 | −0.16 | −0.50 |
| 87 | 7.79 | Cl 91% | −0.59 | −0.75 | −0.13 | −0.49 |
| 88 | 7.83 | Cl 91% | −0.51 | −0.68 | −0.04 | −0.41 |
| 89 | 7.96 | Cl 90% | −0.50 | −0.55 | 0.07 | −0.32 |
| 90 | 8.08 | Cl 86% | −0.42 | −0.28 | −0.42 | −0.37 |
| 91 | 8.14 | Cl 90% | −0.32 | −0.52 | 0.03 | −0.27 |
| 92 | 8.29 | Cl 91% | −0.16 | −0.24 | −0.10 | −0.17 |
| 93 | 8.51 | Cl 90% | −0.35 | −0.41 | −0.10 | −0.29 |
| 94 | 8.61 | Cl 90% | −0.36 | −0.39 | −0.12 | −0.29 |
| 95 | 8.81 | Cl 89% | −0.56 | −0.39 | −0.03 | −0.33 |
| 96 | 8.95 | Cl 91% | −0.56 | −0.40 | 0.03 | −0.31 |
| 97 | 9.00 | Cl 94% | −0.50 | −0.32 | −0.25 | −0.36 |
| 98 | 9.16 | Cl 98% | −0.27 | −0.04 | −0.51 | −0.27 |
| 99 | 9.22 | Cl 88% | −0.49 | −0.15 | 0.13 | −0.17 |
| 100 | 9.36 | Cl 87% | −0.49 | −0.25 | 0.09 | −0.22 |
| 101 | 9.42 | Cl 87% | −0.54 | −0.30 | 0.06 | −0.26 |
| 102 | 10.26 | Cl 78% | −0.64 | −0.51 | −0.41 | −0.52 |
| 103 | 10.33 | Cl 97% | 0.24 | −0.12 | −0.08 | 0.02 |
| 104 | 10.70 | Cl 77% | −0.23 | −0.09 | −0.46 | −0.26 |
| 105 | 11.60 | Cl 75% | 0.15 | −0.14 | −0.07 | −0.02 |
| 106 | 15.95 | Cl 100% | −0.13 | −0.01 | −0.08 | −0.07 |
| 107 | 16.45 | Cl 100% | 0.03 | −0.04 | −0.06 | −0.02 |
| 108 | 16.60 | Cl 100% | −0.04 | 0.01 | −0.03 | −0.02 |

Over the whole mesh, with the branches numbered by frequency at each wave vector:

| Branch | Range (THz) | Mean γ | Its standard deviation | Heat capacity at 300 K (k) | Mostly |
| --- | --- | --- | --- | --- | --- |
| 1 | 0.04i to 0.56 | 3.20 | 1.14 | 0.975 | Bi 44% |
| 2 | 0.10 to 0.60 | 2.56 | 0.79 | 1.000 | Bi 41% |
| 3 | 0.18 to 0.67 | 2.33 | 0.64 | 0.999 | Bi 39% |
| 4 | 0.45 to 0.71 | 2.06 | 0.58 | 0.999 | Bi 37% |
| 5 | 0.51 to 0.76 | 1.92 | 0.48 | 0.999 | Bi 37% |
| 6 | 0.65 to 0.81 | 1.89 | 0.46 | 0.999 | Bi 36% |
| 7 | 0.71 to 0.85 | 1.89 | 0.33 | 0.999 | Bi 38% |
| 8 | 0.76 to 0.90 | 1.68 | 0.29 | 0.998 | Hg 35% |
| 9 | 0.82 to 0.96 | 1.49 | 0.34 | 0.998 | Bi 36% |
| 10 | 0.87 to 0.98 | 1.47 | 0.34 | 0.998 | Cl 36% |
| 11 | 0.91 to 1.05 | 1.47 | 0.29 | 0.998 | Cl 36% |
| 12 | 0.98 to 1.06 | 1.33 | 0.33 | 0.998 | Cl 36% |
| 13 | 1.02 to 1.10 | 1.24 | 0.34 | 0.998 | Bi 34% |
| 14 | 1.04 to 1.13 | 1.30 | 0.32 | 0.997 | Cl 35% |
| 15 | 1.08 to 1.17 | 1.40 | 0.33 | 0.997 | Cl 36% |
| 16 | 1.12 to 1.20 | 1.46 | 0.28 | 0.997 | Cl 36% |
| 17 | 1.16 to 1.22 | 1.60 | 0.22 | 0.997 | Cl 39% |
| 18 | 1.19 to 1.27 | 1.63 | 0.30 | 0.997 | Cl 43% |
| 19 | 1.22 to 1.32 | 1.66 | 0.27 | 0.997 | Cl 42% |
| 20 | 1.27 to 1.35 | 1.85 | 0.25 | 0.996 | Cl 47% |
| 21 | 1.32 to 1.39 | 1.98 | 0.38 | 0.996 | Cl 54% |
| 22 | 1.34 to 1.42 | 1.98 | 0.25 | 0.996 | Cl 58% |
| 23 | 1.37 to 1.47 | 2.07 | 0.24 | 0.996 | Cl 55% |
| 24 | 1.42 to 1.52 | 2.18 | 0.27 | 0.995 | Cl 55% |
| 25 | 1.47 to 1.56 | 2.21 | 0.25 | 0.995 | Cl 63% |
| 26 | 1.50 to 1.59 | 2.14 | 0.21 | 0.995 | Cl 61% |
| 27 | 1.55 to 1.65 | 2.18 | 0.21 | 0.995 | Cl 63% |
| 28 | 1.61 to 1.69 | 2.15 | 0.13 | 0.994 | Cl 61% |
| 29 | 1.66 to 1.74 | 2.06 | 0.17 | 0.994 | Cl 66% |
| 30 | 1.71 to 1.81 | 2.13 | 0.19 | 0.993 | Cl 70% |
| 31 | 1.76 to 1.85 | 2.00 | 0.19 | 0.993 | Cl 68% |
| 32 | 1.80 to 1.91 | 1.80 | 0.15 | 0.993 | Cl 71% |
| 33 | 1.87 to 1.97 | 2.11 | 0.13 | 0.992 | Cl 76% |
| 34 | 1.94 to 2.03 | 2.08 | 0.11 | 0.992 | Cl 78% |
| 35 | 1.97 to 2.12 | 1.95 | 0.21 | 0.991 | Cl 76% |
| 36 | 2.04 to 2.16 | 1.78 | 0.22 | 0.991 | Cl 83% |
| 37 | 2.08 to 2.22 | 1.90 | 0.18 | 0.990 | Cl 83% |
| 38 | 2.12 to 2.27 | 1.79 | 0.15 | 0.990 | Cl 83% |
| 39 | 2.22 to 2.36 | 1.75 | 0.19 | 0.989 | Cl 83% |
| 40 | 2.26 to 2.40 | 1.95 | 0.14 | 0.988 | Cl 86% |
| 41 | 2.32 to 2.46 | 1.95 | 0.17 | 0.988 | Cl 88% |
| 42 | 2.37 to 2.52 | 1.80 | 0.13 | 0.987 | Cl 85% |
| 43 | 2.44 to 2.60 | 1.76 | 0.22 | 0.987 | Cl 90% |
| 44 | 2.52 to 2.67 | 1.71 | 0.14 | 0.986 | Cl 92% |
| 45 | 2.58 to 2.78 | 1.74 | 0.19 | 0.985 | Cl 89% |
| 46 | 2.66 to 2.81 | 1.58 | 0.24 | 0.984 | Cl 88% |
| 47 | 2.73 to 2.87 | 1.64 | 0.18 | 0.983 | Cl 93% |
| 48 | 2.78 to 2.90 | 1.56 | 0.18 | 0.983 | Cl 94% |
| 49 | 2.82 to 2.93 | 1.60 | 0.15 | 0.982 | Cl 93% |
| 50 | 2.89 to 2.97 | 1.57 | 0.17 | 0.982 | Cl 94% |
| 51 | 2.95 to 3.01 | 1.51 | 0.17 | 0.981 | Cl 94% |
| 52 | 2.97 to 3.06 | 1.57 | 0.13 | 0.981 | Cl 94% |
| 53 | 3.03 to 3.08 | 1.59 | 0.17 | 0.980 | Cl 94% |
| 54 | 3.07 to 3.15 | 1.59 | 0.13 | 0.980 | Cl 93% |
| 55 | 3.10 to 3.21 | 1.70 | 0.11 | 0.979 | Cl 90% |
| 56 | 3.16 to 3.28 | 1.66 | 0.11 | 0.978 | Cl 93% |
| 57 | 3.22 to 3.35 | 1.55 | 0.12 | 0.977 | Cl 94% |
| 58 | 3.30 to 3.42 | 1.47 | 0.11 | 0.976 | Cl 93% |
| 59 | 3.34 to 3.48 | 1.46 | 0.15 | 0.976 | Cl 93% |
| 60 | 3.39 to 3.52 | 1.48 | 0.17 | 0.975 | Cl 93% |
| 61 | 3.44 to 3.56 | 1.59 | 0.14 | 0.974 | Cl 94% |
| 62 | 3.49 to 3.67 | 1.57 | 0.11 | 0.973 | Cl 94% |
| 63 | 3.56 to 3.70 | 1.49 | 0.10 | 0.972 | Cl 94% |
| 64 | 3.60 to 3.75 | 1.48 | 0.15 | 0.971 | Cl 94% |
| 65 | 3.70 to 3.83 | 1.33 | 0.14 | 0.970 | Cl 94% |
| 66 | 3.75 to 3.92 | 1.19 | 0.14 | 0.969 | Cl 93% |
| 67 | 3.83 to 3.99 | 1.12 | 0.10 | 0.968 | Cl 93% |
| 68 | 3.89 to 4.04 | 1.11 | 0.09 | 0.967 | Cl 92% |
| 69 | 4.00 to 4.14 | 1.08 | 0.10 | 0.965 | Cl 93% |
| 70 | 4.09 to 4.23 | 1.15 | 0.12 | 0.964 | Cl 94% |
| 71 | 4.18 to 4.29 | 1.23 | 0.15 | 0.962 | Cl 95% |
| 72 | 4.25 to 4.40 | 1.22 | 0.11 | 0.961 | Cl 95% |
| 73 | 4.29 to 4.48 | 1.06 | 0.08 | 0.960 | Cl 95% |
| 74 | 4.34 to 4.57 | 1.08 | 0.06 | 0.958 | Cl 95% |
| 75 | 4.43 to 4.65 | 1.07 | 0.05 | 0.957 | Cl 96% |
| 76 | 4.49 to 4.69 | 1.09 | 0.05 | 0.956 | Cl 95% |
| 77 | 4.60 to 4.74 | 1.12 | 0.06 | 0.955 | Cl 95% |
| 78 | 4.66 to 4.80 | 1.13 | 0.04 | 0.954 | Cl 96% |
| 79 | 4.76 to 4.93 | 1.12 | 0.04 | 0.951 | Cl 96% |
| 80 | 4.91 to 5.04 | 1.18 | 0.03 | 0.949 | Cl 97% |
| 81 | 5.00 to 5.12 | 1.15 | 0.03 | 0.947 | Cl 96% |
| 82 | 5.13 to 5.25 | 1.09 | 0.02 | 0.945 | Cl 98% |
| 83 | 5.26 to 5.33 | 1.13 | 0.02 | 0.942 | Cl 99% |
| 84 | 5.93 to 6.11 | 0.36 | 0.05 | 0.926 | Cl 97% |
| 85 | 7.31 to 7.43 | −0.58 | 0.03 | 0.891 | Cl 92% |
| 86 | 7.72 to 7.78 | −0.51 | 0.02 | 0.881 | Cl 91% |
| 87 | 7.79 to 7.98 | −0.43 | 0.04 | 0.878 | Cl 90% |
| 88 | 7.84 to 8.08 | −0.38 | 0.02 | 0.875 | Cl 89% |
| 89 | 7.97 to 8.15 | −0.32 | 0.03 | 0.872 | Cl 89% |
| 90 | 8.09 to 8.20 | −0.27 | 0.06 | 0.870 | Cl 89% |
| 91 | 8.15 to 8.31 | −0.28 | 0.07 | 0.867 | Cl 88% |
| 92 | 8.28 to 8.42 | −0.25 | 0.06 | 0.864 | Cl 89% |
| 93 | 8.36 to 8.58 | −0.29 | 0.02 | 0.861 | Cl 88% |
| 94 | 8.51 to 8.66 | −0.30 | 0.04 | 0.856 | Cl 91% |
| 95 | 8.65 to 8.85 | −0.26 | 0.04 | 0.852 | Cl 90% |
| 96 | 8.85 to 9.01 | −0.37 | 0.03 | 0.846 | Cl 92% |
| 97 | 8.98 to 9.10 | −0.34 | 0.03 | 0.843 | Cl 92% |
| 98 | 9.14 to 9.18 | −0.25 | 0.01 | 0.839 | Cl 96% |
| 99 | 9.18 to 9.30 | −0.24 | 0.02 | 0.836 | Cl 89% |
| 100 | 9.24 to 9.44 | −0.24 | 0.01 | 0.833 | Cl 88% |
| 101 | 9.41 to 9.57 | −0.21 | 0.01 | 0.828 | Cl 87% |
| 102 | 10.08 to 10.27 | −0.23 | 0.06 | 0.806 | Cl 91% |
| 103 | 10.33 to 10.53 | −0.31 | 0.06 | 0.797 | Cl 84% |
| 104 | 10.70 to 10.75 | −0.26 | 0.01 | 0.787 | Cl 77% |
| 105 | 11.61 to 11.79 | 0.00 | 0.02 | 0.753 | Cl 75% |
| 106 | 15.94 to 15.95 | −0.07 | 0.00 | 0.597 | Cl 100% |
| 107 | 16.45 to 16.46 | −0.03 | 0.00 | 0.579 | Cl 100% |
| 108 | 16.59 to 16.60 | −0.02 | 0.00 | 0.573 | Cl 100% |

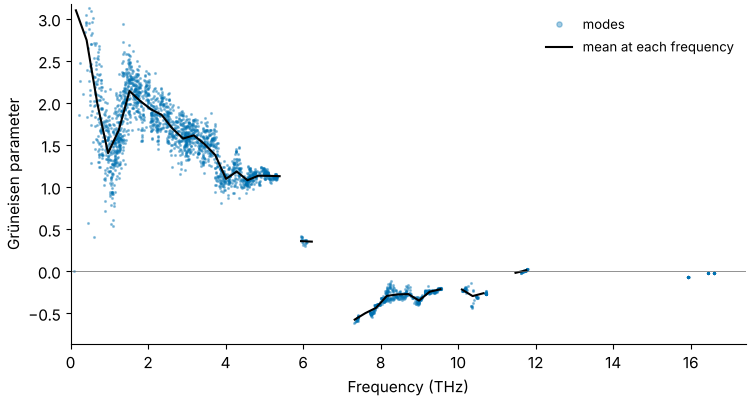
The volume Grüneisen parameters of 2,500 modes of F2 picked at random from the mesh, of which 14 lie outside the plot. A positive one softens as the crystal swells. Modes with a negative one hold 18.7% of the heat capacity at 300 K.

#### Expansion to first order

Warming at a fixed cell builds up a thermal pressure, positive in compression, whose slope with temperature is Σ c·γᵢ/V over the modes, where c is a mode's heat capacity. Letting the cell yield turns that into α = S·Σ c·γ/V. At 300 K, Cv = 2.8312 k per atom and V = 28.231 Å³ per atom, so Cv/V = 1.3846 MPa/K.

| Direction | γ, weighted by heat capacity | Thermal pressure's slope (MPa/K) | α (10⁻⁶/K) |
| --- | --- | --- | --- |
| xx | 1.196 | 1.656 | 49.45 |
| yy | 1.337 | 1.851 | 58.81 |
| zz | 1.257 | 1.741 | 73.25 |
| yz | −0.028 | −0.038 | 0.74 |
| xz | −0.026 | −0.037 | 14.42 |
| xy | 0.054 | 0.074 | 15.87 |

The first three add up to a volume coefficient of 181.5×10⁻⁶/K, and the shears are engineering strains. The tensor's principal values are 43.6, 62.2, 75.7×10⁻⁶/K. Zero-point motion alone swells the static cell by 0.88% in volume. The heat capacity at constant pressure adds T·V·α·C·α, which is 0.1956 k per atom at 300 K.

| T (K) | γ = αBV/Cv | α along a (10⁻⁶/K) | along b | along c | α volume | Volume over the static one (%) | Cp (J/(K mol of atoms)) |
| --- | --- | --- | --- | --- | --- | --- | --- |
| 30 | 1.852 | 22.36 | 21.32 | 34.02 | 85.60 | 0.991 | 7.556 |
| 40 | 1.791 | 30.52 | 27.87 | 43.17 | 110.11 | 1.089 | 10.079 |
| 50 | 1.736 | 36.34 | 33.36 | 49.70 | 128.35 | 1.209 | 12.159 |
| 75 | 1.614 | 44.10 | 42.23 | 59.18 | 154.96 | 1.568 | 15.918 |
| 100 | 1.513 | 47.12 | 46.55 | 63.75 | 167.08 | 1.972 | 18.423 |
| 125 | 1.438 | 48.37 | 48.73 | 66.21 | 173.07 | 2.398 | 20.195 |
| 150 | 1.384 | 48.92 | 49.93 | 67.65 | 176.32 | 2.835 | 21.495 |
| 200 | 1.316 | 49.33 | 51.10 | 69.14 | 179.44 | 3.726 | 23.245 |
| 250 | 1.277 | 49.44 | 51.62 | 69.84 | 180.80 | 4.627 | 24.368 |
| 300 | 1.254 | 49.47 | 51.90 | 70.23 | 181.51 | 5.533 | 25.167 |

Under 30 K the mesh is too coarse for the few modes that count. By 350 K the strain from warming has passed 1.7% in the mean or 3% in one direction, and a theory of first order gives no value.

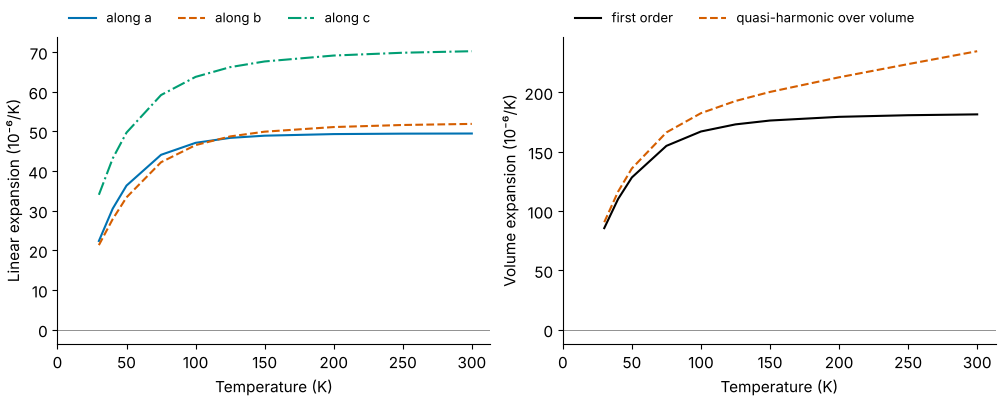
The coefficients of thermal expansion of F2, along the conventional cell's axes to first order (left) and of its volume (right). The first-order curves end before the strain from warming passes 1.7% in the mean or 3% in one direction. The quasi-harmonic curve ends where its least free energy leaves the volumes in the fit, or at 1,000 K.

#### The quasi-harmonic approximation over volume

At each of these volumes the cell's shape and the atoms were relaxed in the static potential, and the phonons were calculated again. Energies are in meV per atom, the static one being measured from the static minimum.

| Change (%) | Volume (Å³/atom) | Static energy | Static pressure (GPa) | Lowest mode (THz) | Mean (THz) | Phonons' free energy at 0 K | 300 K | 600 K | 900 K | In the fit |
| --- | --- | --- | --- | --- | --- | --- | --- | --- | --- | --- |
| −3.5 | 27.243 | 1.15 | 0.393 | 0.03i | 4.309 | 26.73 | −50.33 | −211.82 | −413.08 | yes |
| −2.0 | 27.666 | 0.36 | 0.209 | 0.04 | 4.270 | 26.49 | −51.76 | −214.65 | −417.33 | yes |
| −1.0 | 27.949 | 0.09 | 0.100 | 0.04 | 4.243 | 26.32 | −52.77 | −216.66 | −420.34 | yes |
| 0.0 | 28.231 | 0.00 | 0.000 | 0.06i | 4.219 | 26.18 | −53.64 | −218.37 | −422.89 | yes |
| 1.0 | 28.513 | 0.08 | −0.091 | 0.04i | 4.197 | 26.03 | −54.58 | −220.25 | −425.71 | yes |
| 2.0 | 28.796 | 0.32 | −0.174 | 0.09i | 4.175 | 25.90 | −55.44 | −221.96 | −428.26 | yes |
| 3.5 | 29.219 | 0.92 | −0.283 | 0.09i | 4.142 | 25.69 | −56.85 | −224.77 | −432.48 | yes |
| 5.0 | 29.643 | 1.80 | −0.375 | 0.09i | 4.114 | 25.52 | −58.17 | −227.38 | −436.39 | yes |
| 7.0 | 30.207 | 3.29 | −0.468 | 0.12i | 4.083 | 25.33 | −59.59 | −230.21 | −440.61 | yes |
| 9.5 | 30.913 | 5.24 | −0.480 | 0.13i | 4.082 | 25.32 | −60.21 | −231.45 | −442.48 | no |

Modes that are imaginary or under 0.1 THz are left out of the sums, and take their entropy with them. So the fit uses the longest run of volumes round the static one in which a real lowest mode keeps a third of its frequency, the share that is left out changes by under 0.05%, the cell relaxed, and the results lie on smooth curves.

The static energy is fitted by a third-order Birch–Murnaghan curve, which gives the calculated pressures within 0.01 GPa, and the phonons' free energy by a parabola, which misses it at 300 K by at most 0.106 meV per atom. Their sum F is least at the equilibrium volume. There B = V·∂²F/∂V², α = (∂s/∂V)/B with s the entropy, and Cp = Cv + T·V·B·α².

| T (K) | Volume (Å³/atom) | B (GPa) | α volume (10⁻⁶/K) | The same to first order | Cp (J/(K mol of atoms)) |
| --- | --- | --- | --- | --- | --- |
| 0 | 28.4754 | 9.2 | 0.0 | 0.0 | 0.000 |
| 50 | 28.5754 | 8.9 | 135.9 | 128.3 | 12.318 |
| 75 | 28.6851 | 8.7 | 166.3 | 155.0 | 16.063 |
| 100 | 28.8111 | 8.4 | 182.5 | 167.1 | 18.552 |
| 125 | 28.9467 | 8.1 | 192.8 | 173.1 | 20.317 |
| 150 | 29.0890 | 7.9 | 200.4 | 176.3 | 21.619 |
| 200 | 29.3913 | 7.3 | 212.8 | 179.4 | 23.399 |
| 250 | 29.7145 | 6.8 | 223.9 | 180.8 | 24.575 |
| 300 | 30.0568 | 6.3 | 234.8 | 181.5 | 25.442 |

By 350 K the least free energy has left the volumes in the fit, and no value is given.

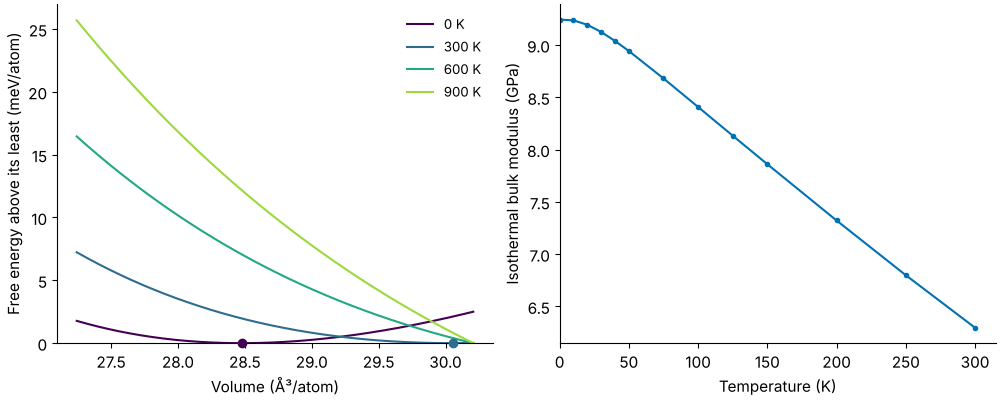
The fitted quasi-harmonic free energy of F2 against volume, each curve measured from its own lowest value, with a dot on each minimum that lies inside the range (left). The bulk modulus is the curvature at the minimum (right).

#### Error bars

The first-order calculation was repeated with a supercell of 648 atoms, a mesh of 8×6×4 and strains of ±1.0%. Its lowest mode is 0.14i THz. At 300 K the two runs give the following.

| Run | α along a (10⁻⁶/K) | along b | along c | α volume | γ = αBV/Cv | Static B (GPa) | Cp (J/(K mol of atoms)) | Entropy (J/(K mol of atoms)) |
| --- | --- | --- | --- | --- | --- | --- | --- | --- |
| Main | 49.47 | 51.90 | 70.23 | 181.51 | 1.25 | 9.57 | 25.17 | 43.72 |
| Repeated | 51.17 | 52.97 | 69.93 | 181.73 | 1.26 | 9.57 | 25.17 | 43.74 |

The fit over volume was repeated without an outer volume.

| Fit | B (GPa) | α volume (10⁻⁶/K) |
| --- | --- | --- |
| All volumes | 6.30 | 234.77 |
| Without the smallest | 6.49 | 224.74 |

| Value | Source | Arithmetic | Change |
| --- | --- | --- | --- |
| Volume expansion, first order (10⁻⁶/K) | supercell, mesh and strain | 181.73 − 181.51 | 0.22 |
| Volume expansion, first order (10⁻⁶/K) | the two theories | 234.77 − 181.51 | 53.26 |
| Volume expansion, quasi-harmonic over volume (10⁻⁶/K) | the two theories | 181.51 − 234.77 | −53.26 |
| Volume expansion, quasi-harmonic over volume (10⁻⁶/K) | the fit's range | 224.74 − 234.77 | −10.03 |
| Grüneisen parameter, αBV/Cv | supercell, mesh and strain | 1.26 − 1.25 | 0.01 |
| Grüneisen parameter, αBV/Cv | the two theories | 53.26 × 0.0069, which is BV/Cv in 10⁶ K | 0.37 |
| Cp (J/(K mol of atoms)) | supercell, mesh and strain | 25.17 − 25.17 | 0.00 |
| Cp (J/(K mol of atoms)) | the expansion's bar | 2 × 53.26/181.51 × 1.63, which is Cp − Cv | 0.96 |
| Vibrational entropy (J/(K mol of atoms)) | supercell, mesh and strain | 43.74 − 43.72 | 0.02 |
| Static bulk modulus (GPa) | supercell, mesh and strain | 9.57 − 9.57 | 0.00 |
| Bulk modulus, quasi-harmonic over volume (GPa) | the fit's range | 6.49 − 6.30 | 0.19 |

A value's bar is the root of the sum of the squares of its changes, and at least one in the last place that is printed.

### The polymorph's values

| At 300 K | Value | Error bar | The bar covers |
| --- | --- | --- | --- |
| Volume expansion, first order (10⁻⁶/K) | 181.5 | ±53.3 | supercell, mesh and strain; the two theories |
| Volume expansion, quasi-harmonic over volume (10⁻⁶/K) | 234.8 | ±54.2 | the two theories; the fit's range |
| Grüneisen parameter, αBV/Cv | 1.25 | ±0.37 | supercell, mesh and strain; the two theories |
| Cp (J/(K mol of atoms)) | 25.17 | ±0.96 | supercell, mesh and strain; the expansion's bar |
| Vibrational entropy (J/(K mol of atoms)) | 43.72 | ±0.02 | supercell, mesh and strain |
| Static bulk modulus (GPa) | 9.6 | ±0.1 | supercell, mesh and strain |
| Bulk modulus, quasi-harmonic over volume (GPa) | 6.3 | ±0.2 | the fit's range |
| Cp (J/(g K)) | 0.343 | ±0.013 | supercell, mesh and strain; the expansion's bar |
| Debye temperature of the hot limit, from the mean square frequency (K) | 339 | not calculated | nothing |

The linear expansion of F2 at 300 K, to first order and in 10⁻⁶/K, is:

| Run | Along a | Along b | Along c | Least principal value | Middle | Greatest |
| --- | --- | --- | --- | --- | --- | --- |
| Main | 49.5 | 51.9 | 70.2 | 43.6 | 62.2 | 75.7 |
| Repeated with other settings | 51.2 | 53.0 | 69.9 | 46.4 | 61.8 | 73.5 |

As a test, six supercells were drawn from the harmonic phonons' own distribution of displacements, with zero-point motion. This is the rms force that the harmonic constants miss in them, as a share of the whole, at the first of 100, 300 and 600 K where it passes 40%. The test's supercell is smaller than the phonons', and has harmonic constants of its own. A large share need not shift an element's mean frequency much.

| T (K) | All atoms of F2 | Cl | Hg | Bi |
| --- | --- | --- | --- | --- |
| 300 | 55% | 60% | 40% | 36% |

No bar covers anharmonicity beyond the quasi-harmonic level or the functional's error. With the force constants interpolated between the supercell's own wave vectors, F2 has imaginary modes down to 0.16i THz, which are left out of any sum that meets them. At q = (0, 0, 1/2) in the conventional cell's reciprocal axes, interpolation gives 0.16i THz, and a supercell that holds that wave vector gives 0.19 THz. So that mode is an artefact of the interpolation. The potential has no spins, so magnetic order, its heat capacity and its coupling to the lattice are left out. In F2 55% of the rms force at 300 K isn't harmonic, so its values at that temperature and above are rough. No separate long-range electric term is added to the phonons, so the splitting of longitudinal from transverse optical modes is missing at Γ and rough near it. Values above room temperature assume that the phase survives.

The route over volume fits a parabola to the phonons' free energy and entropy. On the same volumes, other polynomials give:

| T (K) | Fit | Volume expansion (10⁻⁶/K) | Bulk modulus (GPa) |
| --- | --- | --- | --- |
| 300 | Parabola, as above | 234.8 | 6.3 |
| 300 | Cubic | 164.4 | 8.6 |
| 300 | Quartic | 110.3 | 12.5 |

So these quasi-harmonic values hang on the fit's order, which no bar covers. The higher orders also follow the noise more, so they don't replace the parabola's.

## Inelastic neutron scattering of polymorph F2

The phonons here are calculated in the learned interatomic potential that was used for the structure search.

A neutron that creates a phonon loses that phonon's energy, so the scattering at each momentum transfer Q maps the spectrum. For one mode of angular frequency ω and eigenvector e, the strength is |Σ b·exp(−Q·U·Q/2)·(Q·e)/√m|²·(n + 1)·ħ/(2ω). Σ runs over the primitive cell's N atoms, b is the natural element's coherent scattering length in pymatgen's table, U the atom's mean square displacement, m its mass and n the mode's occupation. The dynamical matrix is taken at Q with the atoms' positions in its phases, so e already holds the phase factor through which the atoms interfere. S(Q, E) is the sum of the strengths in an energy bin, averaged over the directions of Q, and divided by N and by the bin's width. Modes under 0.1 THz are left out.

Polymorph F2's values are those of ordering F2-1 (P1, 36 atoms) alone. It stands for 100% of the weight at 300 K, which is its own and that of any other orderings that weren't calculated and are assigned to it. It is periodic, so disorder among the sites isn't included.

### Polymorph F2

The phonons are the learned potential's, from a supercell of 1512 atoms. In each of 40 shells of Q, 0.25 1/Å thick, 100 vectors were drawn at random. The table gives S(Q, E) in thousandths of fm² per meV and atom, averaged over ranges of Q in 1/Å. Empty rows are skipped. Below the optical modes the scattering comes from few of the vectors, and is the least sure. Warming fills the low modes, but its thermal factor also weakens every one-phonon line, so the warm spectrum can lie under the cold one at high energies.

| Energy (meV) | 20 K, Q 0 to 2 | 20 K, Q 2 to 4 | 20 K, Q 4 to 6 | 20 K, Q 6 to 8 | 20 K, Q 8 to 10 | 300 K, Q 2 to 10 |
| --- | --- | --- | --- | --- | --- | --- |
| 0.0 to 1.8 | 13.2 | 222.1 | 459.8 | 878.2 | 1133.2 | 1477.0 |
| 1.8 to 3.6 | 33.3 | 415.3 | 975.5 | 1559.3 | 2270.2 | 1973.1 |
| 3.6 to 5.4 | 38.1 | 356.0 | 834.2 | 1444.3 | 1992.4 | 1207.6 |
| 5.4 to 7.1 | 36.6 | 271.4 | 633.8 | 1054.7 | 1382.9 | 607.2 |
| 7.1 to 8.9 | 23.9 | 188.8 | 451.7 | 740.2 | 939.9 | 365.2 |
| 8.9 to 10.7 | 20.0 | 149.8 | 369.4 | 628.7 | 804.7 | 277.7 |
| 10.7 to 12.5 | 19.3 | 166.4 | 382.8 | 661.3 | 877.9 | 274.8 |
| 12.5 to 14.3 | 18.9 | 143.1 | 351.5 | 577.9 | 775.9 | 246.2 |
| 14.3 to 16.1 | 15.5 | 105.3 | 249.9 | 431.7 | 592.7 | 170.7 |
| 16.1 to 17.8 | 11.5 | 67.6 | 177.6 | 304.4 | 419.7 | 116.4 |
| 17.8 to 19.6 | 12.4 | 74.7 | 190.5 | 331.4 | 481.0 | 122.3 |
| 19.6 to 21.4 | 7.9 | 43.6 | 108.8 | 193.4 | 281.2 | 74.1 |
| 21.4 to 23.2 | 3.5 | 17.9 | 43.5 | 74.2 | 102.9 | 29.6 |
| 23.2 to 25.0 | 1.3 | 6.1 | 16.4 | 25.4 | 40.0 | 6.2 |
| 25.0 to 26.8 | 0.7 | 3.3 | 7.1 | 11.9 | 16.6 | 3.0 |
| 28.6 to 30.3 | 0.1 | 0.8 | 2.2 | 3.5 | 3.8 | 1.1 |
| 30.3 to 32.1 | 2.1 | 13.2 | 35.1 | 59.6 | 80.0 | 18.2 |
| 32.1 to 33.9 | 4.7 | 28.6 | 72.9 | 130.2 | 176.0 | 35.8 |
| 33.9 to 35.7 | 4.0 | 22.0 | 56.2 | 101.8 | 138.4 | 25.8 |
| 35.7 to 37.5 | 3.7 | 19.8 | 49.5 | 87.1 | 123.8 | 22.6 |
| 37.5 to 39.3 | 3.7 | 20.9 | 53.0 | 91.0 | 132.3 | 23.8 |
| 39.3 to 41.0 | 0.7 | 2.8 | 8.7 | 15.6 | 22.3 | 3.9 |
| 41.0 to 42.8 | 1.0 | 6.5 | 15.3 | 26.9 | 34.6 | 5.1 |
| 42.8 to 44.6 | 1.9 | 8.3 | 23.6 | 39.1 | 53.2 | 8.7 |
| 46.4 to 48.2 | 0.3 | 1.2 | 2.8 | 4.7 | 6.3 | 0.7 |
| 48.2 to 50.0 | 0.7 | 2.5 | 8.6 | 12.8 | 16.6 | 2.0 |
| 64.2 to 66.0 | 0.8 | 3.3 | 9.4 | 11.6 | 17.1 | 0.9 |
| 67.8 to 69.6 | 1.6 | 6.6 | 19.2 | 23.8 | 40.8 | 3.4 |

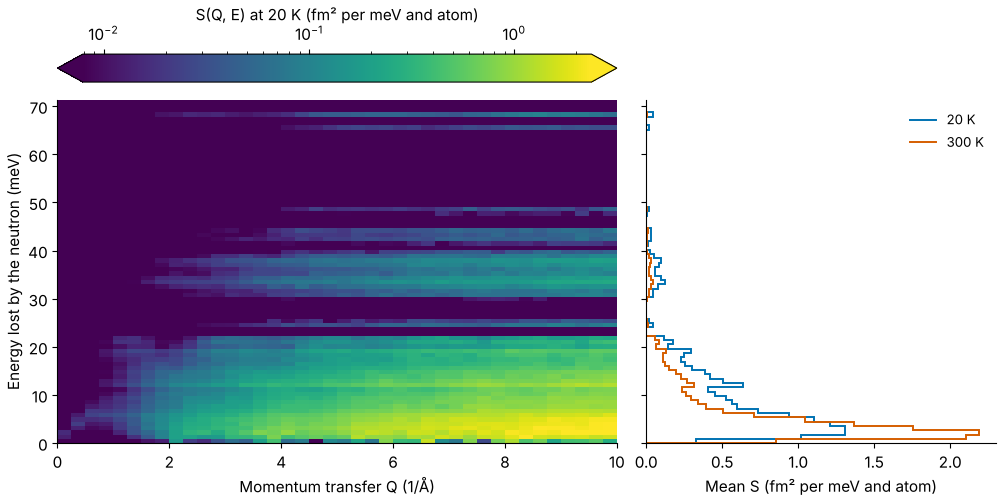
The coherent one-phonon scattering by a powder of F2 at 20 K (left, on a logarithmic scale), and its mean over Q from 2 to 10 1/Å at two temperatures (right). The speckle comes from sampling 100 vectors in each shell of Q.

These are the peaks of the mean spectrum at 20 K. A peak is a bin, 0.89 meV wide, that stands over three combined standard errors above the dip between it and any higher one. The search starts after the first bin that lies wholly above 0.1 THz, and at most the ten highest are listed.

| Energy (meV) | THz | S (fm² per meV and atom) | Standard error of S over ten batches of directions |
| --- | --- | --- | --- |
| 2.2 | 0.54 | 1.3053 | ±0.0377 |
| 12.0 | 2.91 | 0.6349 | ±0.0069 |
| 19.2 | 4.64 | 0.2915 | ±0.0041 |
| 21.0 | 5.07 | 0.1730 | ±0.0026 |
| 24.5 | 5.93 | 0.0439 | ±0.0011 |
| 33.5 | 8.09 | 0.1246 | ±0.0021 |
| 37.9 | 9.17 | 0.0957 | ±0.0016 |
| 44.2 | 10.68 | 0.0336 | ±0.0009 |
| 65.6 | 15.86 | 0.0207 | ±0.0008 |
| 68.3 | 16.51 | 0.0452 | ±0.0010 |

### Limits

As a test, six supercells were drawn from the harmonic phonons' own distribution of displacements, with zero-point motion. This is the rms force that the harmonic constants miss in them, as a share of the whole, at the first of 100, 300 and 600 K where it passes 40%. The test's supercell is smaller than the phonons', and has harmonic constants of its own. A large share need not shift an element's mean frequency much.

| T (K) | All atoms of F2 | Cl | Hg | Bi |
| --- | --- | --- | --- | --- |
| 300 | 55% | 60% | 40% | 36% |

The bars cover the sampling alone. Incoherent scattering, absorption, scattering by several phonons and the modes' widths are left out, as is which Q and E an instrument can reach. With the force constants interpolated between the supercell's own wave vectors, F2 has imaginary modes down to 0.16i THz, which are left out of any sum that meets them. At q = (0, 0, 1/2) in the conventional cell's reciprocal axes, interpolation gives 0.16i THz, and a supercell that holds that wave vector gives 0.19 THz. So that mode is an artefact of the interpolation. In F2 55% of the rms force at 300 K isn't harmonic, so its values at that temperature and above are rough. No separate long-range electric term is added to the phonons, so the splitting of longitudinal from transverse optical modes is missing at Γ and rough near it. Neutrons are strongly absorbed by natural Hg, and that absorption is left out. The potential has no spins, and magnetic scattering is left out.

## Powder patterns and thermal motion of polymorph F2

DFT here is VASP in r²SCAN+rVV10.

The phonons here are calculated in the learned interatomic potential that was used for the structure search.

A powder pattern is how a laboratory would recognise the phase. The lines' places follow from the cell by Bragg's law, λ = 2d sin θ, and their strengths from the structure factor F = Σ f·exp(−2π² g·U·g)·exp(2πi g·r), summed over the atoms. Here g is the reciprocal vector of length 1/d, r an atom's place, U its tensor of mean square displacements, and f its scattering strength. For X-rays f starts at the atomic number and falls with sin θ/λ, and for neutrons it's a fixed length, which doesn't grow with the atomic number. Both come from standard tables for neutral, natural atoms. The wavelength is set to λ = 1.5406 Å (copper Kα₁) throughout.

Polymorph F2's values are those of ordering F2-1 (P1, 36 atoms) alone. It stands for 100% of the weight at 300 K, which is its own and that of any other orderings that weren't calculated and are assigned to it. It is periodic, so disorder among the sites isn't included.

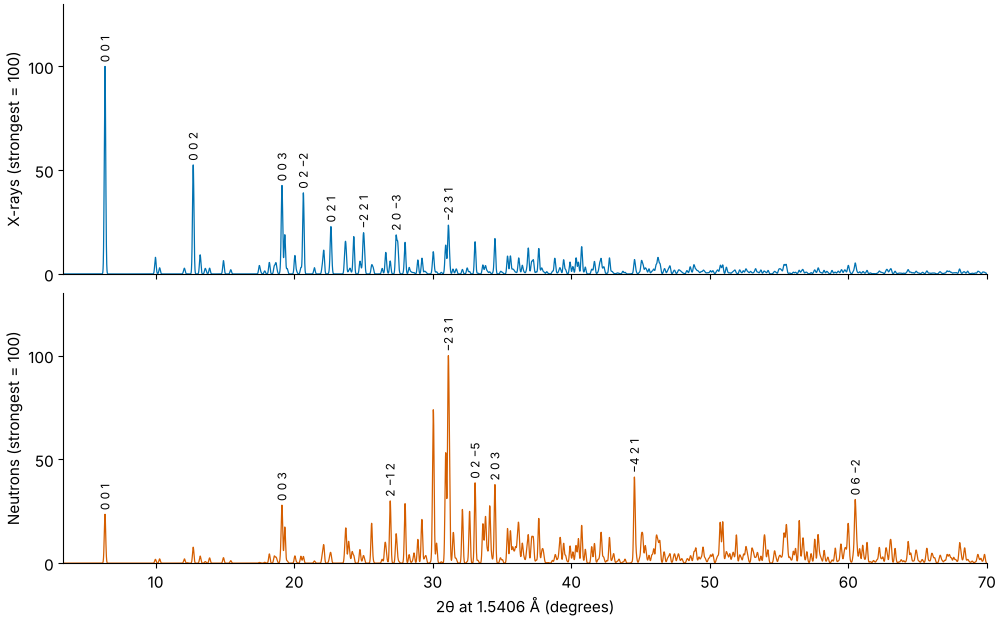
The calculated powder pattern of F2, for X-rays (top) and neutrons (bottom). Lines are given a full width of 0.12°, and some strong peaks are labelled, in the conventional cell of F2, by the reflection that adds the most at their top.

### Polymorph F2

DFT's static cell, in P1, has a = 8.013, b = 9.785 and c = 14.266 Å, with α = 101.3°, β = 97.8° and γ = 112.7°. The thermal strain comes from the learned potential's phonons in twelve strained cells. To first order it is the elastic compliance times Σ E·γ/V, where E is a mode's energy with its zero-point part, γ its Grüneisen tensor and V the volume. At 300 K that gives 1.48%, 1.59% and 2.16% along a, b and c. The cell then has a = 8.132, b = 9.940 and c = 14.575 Å, with α = 101.4°, β = 97.6° and γ = 112.4°, which is 5.6% larger in volume. The fractional coordinates are left as DFT's.

#### Thermal motion

An atom of mass m has U = Σ E·e·e*/(m·ω²), averaged over the mesh's wave vectors and summed over the branches, where E is a mode's energy with its zero-point part and e the atom's part of its eigenvector. These come from the learned potential's harmonic phonons, on a mesh of 10×8×6. A finite mesh misses a little of the longest waves' motion. At 300 K the distinct sites have the following, in Å², with B = 8π²U for the mean.

| Element and Wyckoff letter | x | y | z | Least U | Middle | Greatest | Mean U | B |
| --- | --- | --- | --- | --- | --- | --- | --- | --- |
| Cl a | 0.3766 | 0.3720 | 0.6014 | 0.0338 | 0.0448 | 0.0544 | 0.0443 | 3.50 |
| Cl a | 0.0500 | 0.7985 | 0.3691 | 0.0227 | 0.0299 | 0.0387 | 0.0304 | 2.40 |
| Cl a | 0.5724 | 0.0537 | 0.6541 | 0.0264 | 0.0326 | 0.0809 | 0.0466 | 3.68 |
| Cl a | 0.0157 | 0.9330 | 0.0067 | 0.0421 | 0.0597 | 0.0949 | 0.0655 | 5.17 |
| Cl a | 0.8557 | 0.4157 | 0.3654 | 0.0230 | 0.0345 | 0.0379 | 0.0318 | 2.51 |
| Cl a | 0.7064 | 0.4282 | 0.8670 | 0.0505 | 0.0785 | 0.1051 | 0.0780 | 6.16 |
| Cl a | 0.1131 | 0.1037 | 0.9425 | 0.0438 | 0.0664 | 0.1018 | 0.0707 | 5.58 |
| Cl a | 0.4513 | 0.2133 | 0.1783 | 0.0282 | 0.0330 | 0.0385 | 0.0332 | 2.62 |
| Cl a | 0.4718 | 0.1243 | 0.4083 | 0.0278 | 0.0317 | 0.0439 | 0.0345 | 2.72 |
| Cl a | 0.7615 | 0.6593 | 0.5284 | 0.0269 | 0.0290 | 0.0419 | 0.0326 | 2.58 |
| Cl a | 0.4017 | 0.6224 | 0.9457 | 0.0242 | 0.0411 | 0.1129 | 0.0594 | 4.69 |
| Cl a | 0.3438 | 0.5084 | 0.1424 | 0.0256 | 0.0344 | 0.0449 | 0.0350 | 2.76 |
| Cl a | 0.3023 | 0.3349 | 0.8385 | 0.0360 | 0.0598 | 0.1058 | 0.0672 | 5.31 |
| Cl a | 0.6110 | 0.1516 | 0.9473 | 0.0424 | 0.0655 | 0.0975 | 0.0685 | 5.41 |
| Cl a | 0.9480 | 0.3622 | 0.6284 | 0.0330 | 0.0675 | 0.0728 | 0.0578 | 4.56 |
| Cl a | 0.5315 | 0.7967 | 0.3705 | 0.0254 | 0.0325 | 0.0419 | 0.0333 | 2.63 |
| Cl a | 0.0660 | 0.0520 | 0.6473 | 0.0258 | 0.0359 | 0.0786 | 0.0468 | 3.69 |
| Cl a | 0.7668 | 0.8430 | 0.1798 | 0.0239 | 0.0362 | 0.0401 | 0.0334 | 2.64 |
| Cl a | 0.3401 | 0.4140 | 0.3659 | 0.0273 | 0.0302 | 0.0370 | 0.0315 | 2.49 |
| Cl a | 0.1932 | 0.8022 | 0.7913 | 0.0293 | 0.0400 | 0.0893 | 0.0529 | 4.17 |
| Cl a | 0.6622 | 0.7704 | 0.7759 | 0.0336 | 0.0378 | 0.0842 | 0.0519 | 4.10 |
| Cl a | 0.9609 | 0.2216 | 0.1750 | 0.0261 | 0.0347 | 0.0398 | 0.0335 | 2.65 |
| Cl a | 0.9706 | 0.1232 | 0.4077 | 0.0311 | 0.0328 | 0.0451 | 0.0363 | 2.87 |
| Cl a | 0.2665 | 0.6595 | 0.5549 | 0.0287 | 0.0303 | 0.0384 | 0.0325 | 2.56 |
| Cl a | 0.9862 | 0.5019 | 0.9068 | 0.0447 | 0.0975 | 0.1161 | 0.0861 | 6.80 |
| Cl a | 0.8240 | 0.5129 | 0.1373 | 0.0304 | 0.0365 | 0.0447 | 0.0372 | 2.94 |
| Cl a | 0.2657 | 0.8318 | 0.1762 | 0.0252 | 0.0358 | 0.0428 | 0.0346 | 2.73 |
| Cl a | 0.5579 | 0.9705 | 0.0028 | 0.0320 | 0.0527 | 0.1124 | 0.0657 | 5.19 |
| Hg a | 0.1777 | 0.8646 | 0.6044 | 0.0278 | 0.0372 | 0.0441 | 0.0364 | 2.87 |
| Hg a | 0.6701 | 0.3811 | 0.6218 | 0.0331 | 0.0414 | 0.0543 | 0.0429 | 3.39 |
| Hg a | 0.6812 | 0.8640 | 0.5991 | 0.0261 | 0.0350 | 0.0440 | 0.0350 | 2.77 |
| Bi a | 0.1038 | 0.5635 | 0.2689 | 0.0194 | 0.0319 | 0.0548 | 0.0354 | 2.79 |
| Bi a | 0.3185 | 0.5982 | 0.7562 | 0.0249 | 0.0303 | 0.0386 | 0.0313 | 2.47 |
| Bi a | 0.1975 | 0.0597 | 0.2631 | 0.0192 | 0.0314 | 0.0421 | 0.0309 | 2.44 |
| Bi a | 0.6064 | 0.5676 | 0.2901 | 0.0191 | 0.0373 | 0.0403 | 0.0322 | 2.54 |
| Bi a | 0.7103 | 0.0787 | 0.2654 | 0.0192 | 0.0310 | 0.0469 | 0.0323 | 2.55 |

| T (K) | Mean U of Cl | Mean U of Hg | Mean U of Bi |
| --- | --- | --- | --- |
| 0 | 0.0052 | 0.0023 | 0.0020 |
| 100 | 0.0168 | 0.0129 | 0.0110 |
| 200 | 0.0320 | 0.0255 | 0.0217 |
| 300 | 0.0475 | 0.0381 | 0.0324 |
| 400 | 0.0632 | 0.0508 | 0.0432 |
| 600 | 0.0945 | 0.0761 | 0.0648 |
| 900 | 0.1416 | 0.1141 | 0.0971 |

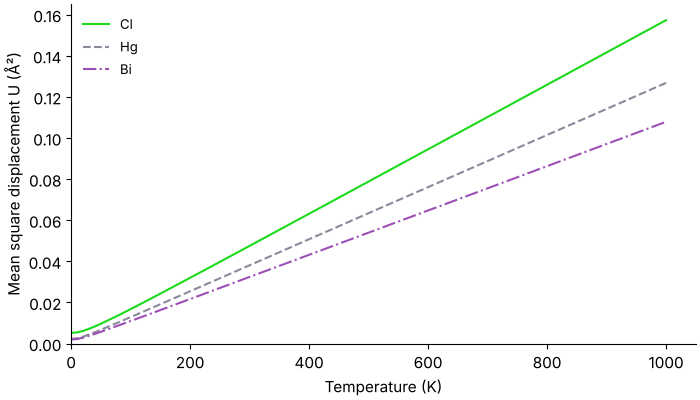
The harmonic mean square displacement along one direction in F2, averaged over directions and over each element's atoms. What remains at 0 K is zero-point motion.

#### The strongest X-ray line, worked through

For 0 0 1, d = 13.9108 Å, so 2θ = 6.35° and sin θ/λ = 0.0359 per Å. Each element's sum is over its atoms in the calculated cell of 36, and holds their phases and thermal factors.

| Element | f (electrons) | Sum, real part | Imaginary part |
| --- | --- | --- | --- |
| Cl | 16.74 | 1.341 | 0.687 |
| Hg | 79.40 | −2.315 | −1.878 |
| Bi | 82.30 | −0.506 | 2.939 |

Adding f times each sum gives |F| = 228.2 electrons. The line's strength is |F|² times the number of equivalent reflections, 2, times the Lorentz and polarisation factor (1 + cos²2θ)/(sin²θ·cos θ) = 649.3. Neutrons have the same form without the factor 1 + cos²2θ.

#### Lines

From 2θ = 3.1° to 70°, 487 distinct reflections reach 1% of the strongest for X-rays or for neutrons. These are the 150 strongest. Reflections that overlap are listed apart.

| h k l | d (Å) | 2θ (°) | Equivalents | X-ray F (electrons) | X-ray strength (strongest = 100) | Neutron F (fm) | Neutron strength (strongest = 100) |
| --- | --- | --- | --- | --- | --- | --- | --- |
| 0 0 1 | 13.9108 | 6.35 | 2 | 228.2 | 100.0 | 22.3 | 40.7 |
| 0 1 0 | 8.8479 | 9.99 | 2 | 101.9 | 8.0 | 9.7 | 3.2 |
| 0 0 2 | 6.9554 | 12.72 | 2 | 333.2 | 52.6 | 25.4 | 13.3 |
| 0 1 1 | 6.6926 | 13.22 | 2 | 145.1 | 9.2 | 17.6 | 5.9 |
| 1 0 1 | 5.9408 | 14.90 | 2 | 136.7 | 6.4 | 17.4 | 4.5 |
| 0 1 2 | 4.8671 | 18.21 | 2 | 156.2 | 5.6 | 27.5 | 7.7 |
| 0 1 −3 | 4.6560 | 19.05 | 2 | 107.8 | 2.4 | 27.5 | 7.0 |
| 0 0 3 | 4.6369 | 19.12 | 2 | 451.3 | 41.9 | 70.6 | 46.0 |
| 0 2 −1 | 4.5886 | 19.33 | 2 | 301.0 | 18.2 | 56.9 | 29.3 |
| 0 2 0 | 4.4239 | 20.06 | 2 | 217.5 | 8.8 | 26.7 | 6.0 |
| 0 2 −2 | 4.2943 | 20.67 | 2 | 472.4 | 39.1 | 26.5 | 5.6 |
| 2 −1 0 | 4.0302 | 22.04 | 2 | 152.4 | 3.6 | 30.9 | 6.7 |
| −2 1 1 | 4.0118 | 22.14 | 2 | 268.5 | 10.9 | 45.6 | 14.4 |
| 0 2 1 | 3.9213 | 22.66 | 2 | 376.8 | 20.5 | 30.3 | 6.1 |
| 2 0 −1 | 3.7562 | 23.67 | 2 | 271.4 | 9.7 | 39.0 | 9.3 |
| 0 2 −3 | 3.7451 | 23.74 | 2 | 207.5 | 5.7 | 51.2 | 15.9 |
| 2 −1 1 | 3.7441 | 23.75 | 2 | 197.4 | 5.1 | 40.0 | 9.7 |
| 0 1 3 | 3.7155 | 23.93 | 2 | 95.9 | 1.2 | 54.0 | 17.4 |
| 2 −2 0 | 3.6764 | 24.19 | 2 | 77.2 | 0.8 | 39.6 | 9.1 |
| 2 0 0 | 3.6590 | 24.31 | 2 | 379.1 | 18.0 | 32.0 | 5.9 |
| 2 0 −2 | 3.5946 | 24.75 | 2 | 209.4 | 5.3 | 44.3 | 11.0 |
| −2 2 1 | 3.5592 | 25.00 | 2 | 344.3 | 14.0 | 28.7 | 4.5 |
| 2 −2 1 | 3.5495 | 25.07 | 2 | 281.2 | 9.3 | 21.7 | 2.6 |
| 0 0 4 | 3.4777 | 25.59 | 2 | 162.4 | 3.0 | 79.0 | 32.7 |
| 2 0 1 | 3.3549 | 26.55 | 2 | 79.4 | 0.7 | 48.8 | 11.6 |
| 0 2 2 | 3.3463 | 26.62 | 2 | 307.4 | 9.7 | 45.5 | 10.1 |
| 1 −3 1 | 3.3096 | 26.92 | 2 | 154.6 | 2.4 | 39.8 | 7.5 |
| 2 −1 2 | 3.3070 | 26.94 | 2 | 174.2 | 3.1 | 95.2 | 43.1 |
| 2 0 −3 | 3.2574 | 27.36 | 2 | 332.2 | 10.7 | 29.4 | 4.0 |
| −2 1 3 | 3.2569 | 27.36 | 2 | 200.1 | 3.9 | 52.3 | 12.6 |
| 1 −3 0 | 3.2481 | 27.44 | 2 | 159.0 | 2.4 | 36.6 | 6.2 |
| 2 −2 2 | 3.2429 | 27.48 | 2 | 361.8 | 12.6 | 9.3 | 0.4 |
| 0 2 −4 | 3.1830 | 28.01 | 2 | 402.9 | 15.0 | 105.7 | 49.3 |
| −1 1 4 | 3.1505 | 28.30 | 2 | 184.6 | 3.1 | 40.4 | 7.1 |
| −1 2 3 | 3.1128 | 28.66 | 2 | 83.5 | 0.6 | 44.5 | 8.4 |
| 2 1 −1 | 3.0836 | 28.93 | 2 | 279.0 | 6.7 | 69.0 | 19.8 |
| 0 3 −1 | 3.0574 | 29.19 | 2 | 64.9 | 0.4 | 45.5 | 8.5 |
| 2 1 −2 | 3.0528 | 29.23 | 2 | 294.7 | 7.3 | 86.1 | 30.2 |
| 0 1 4 | 2.9749 | 30.01 | 2 | 161.6 | 2.1 | 112.4 | 48.9 |
| 2 0 2 | 2.9704 | 30.06 | 2 | 245.4 | 4.8 | 58.6 | 13.3 |
| 2 1 0 | 2.9700 | 30.06 | 2 | 177.6 | 2.5 | 143.0 | 79.0 |
| 0 3 0 | 2.9493 | 30.28 | 2 | 108.5 | 0.9 | 65.5 | 16.4 |
| 2 1 −3 | 2.8896 | 30.92 | 2 | 267.4 | 5.4 | 86.5 | 27.4 |
| −2 2 3 | 2.8886 | 30.93 | 2 | 150.3 | 1.7 | 69.4 | 17.6 |
| 0 1 −5 | 2.8862 | 30.96 | 2 | 315.8 | 7.5 | 118.3 | 51.2 |
| 2 −2 3 | 2.8731 | 31.10 | 2 | 158.4 | 1.9 | 78.6 | 22.4 |
| −2 3 1 | 2.8713 | 31.12 | 2 | 459.4 | 15.6 | 166.2 | 100.0 |
| 2 0 −4 | 2.8697 | 31.14 | 2 | 210.2 | 3.3 | 97.7 | 34.5 |
| 2 −1 3 | 2.8644 | 31.20 | 2 | 330.2 | 8.0 | 98.0 | 34.6 |
| 0 3 −3 | 2.8628 | 31.22 | 2 | 6.7 | 0.0 | 86.3 | 26.8 |
| 0 2 3 | 2.8408 | 31.47 | 2 | 176.7 | 2.3 | 59.7 | 12.7 |
| 2 −3 2 | 2.8365 | 31.52 | 2 | 44.3 | 0.1 | 67.2 | 16.0 |
| 0 0 5 | 2.7822 | 32.15 | 2 | 159.8 | 1.8 | 112.5 | 43.1 |
| 0 3 1 | 2.7391 | 32.67 | 2 | 123.2 | 1.0 | 113.7 | 42.8 |
| 0 2 −5 | 2.7072 | 33.06 | 2 | 489.3 | 15.5 | 143.8 | 66.9 |
| −2 3 2 | 2.6635 | 33.62 | 2 | 260.1 | 4.2 | 98.7 | 30.6 |
| 3 −1 0 | 2.6539 | 33.75 | 2 | 127.6 | 1.0 | 49.1 | 7.5 |
| 2 1 −4 | 2.6484 | 33.82 | 2 | 227.1 | 3.2 | 103.3 | 33.1 |
| −1 2 4 | 2.6384 | 33.95 | 2 | 140.5 | 1.2 | 55.3 | 9.4 |
| 0 3 −4 | 2.6258 | 34.12 | 2 | 126.4 | 1.0 | 123.3 | 46.4 |
| 2 −3 3 | 2.6175 | 34.23 | 2 | 41.0 | 0.1 | 48.2 | 7.1 |
| 2 0 3 | 2.5980 | 34.49 | 2 | 516.7 | 15.8 | 145.4 | 63.2 |
| −2 2 4 | 2.5334 | 35.40 | 2 | 385.2 | 8.3 | 99.2 | 28.1 |
| 2 −2 4 | 2.5195 | 35.61 | 2 | 362.0 | 7.2 | 89.3 | 22.5 |
| 2 0 −5 | 2.5082 | 35.77 | 2 | 193.2 | 2.0 | 65.1 | 11.8 |
| 2 1 2 | 2.4939 | 35.98 | 2 | 96.7 | 0.5 | 64.3 | 11.5 |
| 0 3 2 | 2.4850 | 36.12 | 2 | 58.6 | 0.2 | 78.8 | 17.0 |
| 2 −1 4 | 2.4795 | 36.20 | 2 | 138.1 | 1.0 | 68.4 | 12.8 |
| 2 2 −2 | 2.4788 | 36.21 | 2 | 338.7 | 6.1 | 73.6 | 14.8 |
| 2 2 −1 | 2.4618 | 36.47 | 2 | 278.3 | 4.1 | 76.7 | 15.9 |
| 3 0 0 | 2.4393 | 36.82 | 2 | 155.6 | 1.2 | 54.1 | 7.8 |
| 0 2 4 | 2.4336 | 36.91 | 2 | 488.4 | 12.2 | 90.5 | 21.6 |
| 2 2 −3 | 2.4194 | 37.13 | 2 | 239.0 | 2.9 | 59.9 | 9.4 |
| 2 −4 1 | 2.4106 | 37.27 | 2 | 339.4 | 5.7 | 81.3 | 17.2 |
| 2 −4 0 | 2.3872 | 37.65 | 2 | 386.9 | 7.3 | 96.5 | 23.7 |
| 2 1 −5 | 2.3856 | 37.68 | 2 | 331.3 | 5.3 | 75.9 | 14.7 |
| 0 0 6 | 2.3185 | 38.81 | 2 | 385.7 | 6.8 | 37.8 | 3.4 |
| 2 2 −4 | 2.2987 | 39.16 | 2 | 202.4 | 1.8 | 55.8 | 7.4 |
| 0 4 −2 | 2.2943 | 39.24 | 2 | 190.5 | 1.6 | 78.5 | 14.6 |
| 0 4 −1 | 2.2821 | 39.45 | 2 | 393.5 | 6.8 | 83.7 | 16.4 |
| 2 0 4 | 2.2744 | 39.59 | 2 | 217.9 | 2.1 | 51.3 | 6.1 |
| 2 −4 3 | 2.2569 | 39.91 | 2 | 361.9 | 5.6 | 74.2 | 12.6 |
| 0 4 −3 | 2.2458 | 40.12 | 2 | 289.4 | 3.6 | 64.1 | 9.3 |
| 2 2 1 | 2.2332 | 40.36 | 2 | 418.5 | 7.3 | 70.9 | 11.3 |
| −2 2 5 | 2.2244 | 40.52 | 2 | 319.7 | 4.2 | 83.8 | 15.7 |
| 2 −2 5 | 2.2126 | 40.75 | 2 | 342.3 | 4.8 | 70.8 | 11.1 |
| 0 4 0 | 2.2120 | 40.76 | 2 | 413.7 | 7.0 | 88.0 | 17.1 |
| 2 0 −6 | 2.1989 | 41.01 | 2 | 253.2 | 2.6 | 55.9 | 6.8 |
| −2 3 4 | 2.1754 | 41.48 | 2 | 222.6 | 2.0 | 78.9 | 13.3 |
| −2 4 2 | 2.1655 | 41.67 | 2 | 366.3 | 5.2 | 79.9 | 13.6 |
| 2 2 −5 | 2.1417 | 42.16 | 2 | 410.8 | 6.4 | 100.9 | 21.2 |
| 2 −4 4 | 2.1132 | 42.76 | 2 | 405.8 | 6.1 | 89.3 | 16.2 |
| 0 4 1 | 2.0985 | 43.07 | 2 | 76.9 | 0.2 | 59.9 | 7.2 |
| −4 2 1 | 2.0318 | 44.56 | 2 | 419.5 | 5.9 | 189.1 | 67.5 |
| 2 3 −3 | 2.0103 | 45.06 | 2 | 260.3 | 2.2 | 77.3 | 11.1 |
| −2 4 3 | 2.0095 | 45.08 | 2 | 318.8 | 3.3 | 63.9 | 7.5 |
| −4 2 2 | 2.0059 | 45.17 | 2 | 254.3 | 2.1 | 96.3 | 17.1 |
| 2 −5 1 | 1.9735 | 45.95 | 2 | 227.0 | 1.6 | 66.4 | 7.9 |
| −4 3 1 | 1.9661 | 46.13 | 2 | 304.8 | 2.9 | 80.5 | 11.5 |
| 2 −5 2 | 1.9637 | 46.19 | 2 | 88.6 | 0.2 | 75.0 | 10.0 |
| 0 4 2 | 1.9607 | 46.27 | 2 | 387.7 | 4.6 | 80.5 | 11.5 |
| 2 3 −4 | 1.9556 | 46.39 | 2 | 274.4 | 2.3 | 82.8 | 12.1 |
| 0 2 6 | 1.8578 | 48.99 | 2 | 229.2 | 1.4 | 73.5 | 8.7 |
| 2 −5 4 | 1.8397 | 49.51 | 2 | 176.1 | 0.8 | 79.2 | 9.9 |
| 0 4 3 | 1.8152 | 50.22 | 2 | 223.5 | 1.3 | 65.7 | 6.6 |
| 2 1 5 | 1.7978 | 50.74 | 2 | 274.5 | 1.9 | 127.9 | 24.8 |
| 0 3 5 | 1.7963 | 50.79 | 2 | 184.3 | 0.8 | 82.1 | 10.2 |
| 0 2 −8 | 1.7912 | 50.94 | 2 | 398.6 | 3.9 | 146.3 | 32.2 |
| 4 −4 2 | 1.7748 | 51.45 | 2 | 144.2 | 0.5 | 71.2 | 7.5 |
| −2 3 6 | 1.7595 | 51.93 | 2 | 111.2 | 0.3 | 125.4 | 22.9 |
| 0 0 8 | 1.7389 | 52.59 | 2 | 257.0 | 1.5 | 73.4 | 7.7 |
| 2 −3 7 | 1.7252 | 53.04 | 2 | 138.5 | 0.4 | 88.4 | 11.0 |
| 2 1 −8 | 1.7223 | 53.14 | 2 | 117.4 | 0.3 | 74.3 | 7.7 |
| 4 1 −1 | 1.6997 | 53.90 | 2 | 204.3 | 0.9 | 91.8 | 11.6 |
| 2 −1 7 | 1.6976 | 53.97 | 2 | 41.0 | 0.0 | 79.6 | 8.7 |
| 2 4 −3 | 1.6912 | 54.19 | 2 | 138.4 | 0.4 | 76.7 | 8.0 |
| −2 1 8 | 1.6772 | 54.68 | 2 | 113.4 | 0.3 | 71.9 | 6.9 |
| 4 1 0 | 1.6590 | 55.33 | 2 | 270.5 | 1.5 | 77.5 | 7.9 |
| −4 3 5 | 1.6588 | 55.34 | 2 | 280.2 | 1.6 | 87.9 | 10.2 |
| −4 1 6 | 1.6569 | 55.41 | 2 | 352.0 | 2.5 | 100.2 | 13.2 |
| 0 2 7 | 1.6536 | 55.53 | 2 | 302.7 | 1.9 | 113.4 | 16.8 |
| 2 −6 1 | 1.6507 | 55.63 | 2 | 70.5 | 0.1 | 72.4 | 6.8 |
| 4 −5 2 | 1.6398 | 56.04 | 2 | 191.0 | 0.7 | 83.2 | 8.9 |
| −4 2 6 | 1.6285 | 56.46 | 2 | 244.5 | 1.2 | 150.5 | 28.8 |
| 4 −4 4 | 1.6214 | 56.73 | 2 | 219.6 | 0.9 | 86.3 | 9.4 |
| 4 1 −5 | 1.6206 | 56.76 | 2 | 113.9 | 0.3 | 84.5 | 9.0 |
| 0 5 2 | 1.6140 | 57.01 | 2 | 173.5 | 0.6 | 82.8 | 8.6 |
| 4 1 1 | 1.5995 | 57.58 | 2 | 276.7 | 1.4 | 119.4 | 17.6 |
| 4 −5 3 | 1.5936 | 57.81 | 2 | 323.5 | 1.9 | 131.1 | 21.1 |
| 4 0 3 | 1.5827 | 58.25 | 2 | 286.5 | 1.5 | 82.3 | 8.2 |
| 2 4 −6 | 1.5626 | 59.07 | 2 | 154.5 | 0.4 | 80.9 | 7.8 |
| 2 4 1 | 1.5535 | 59.45 | 2 | 196.7 | 0.7 | 104.5 | 12.8 |
| 4 2 −2 | 1.5418 | 59.95 | 2 | 225.2 | 0.9 | 91.3 | 9.7 |
| 0 4 5 | 1.5407 | 60.00 | 2 | 255.8 | 1.1 | 74.5 | 6.4 |
| 2 −6 5 | 1.5399 | 60.03 | 2 | 310.2 | 1.6 | 113.1 | 14.8 |
| 0 6 −3 | 1.5295 | 60.48 | 2 | 341.4 | 2.0 | 122.9 | 17.3 |
| 0 6 −2 | 1.5287 | 60.52 | 2 | 403.8 | 2.7 | 161.0 | 29.7 |
| 2 −1 8 | 1.5266 | 60.61 | 2 | 141.7 | 0.3 | 96.5 | 10.6 |
| 4 2 −1 | 1.5216 | 60.83 | 2 | 193.1 | 0.6 | 81.6 | 7.6 |
| −2 6 2 | 1.5171 | 61.03 | 2 | 150.7 | 0.4 | 97.2 | 10.7 |
| −2 1 9 | 1.5097 | 61.36 | 2 | 300.9 | 1.5 | 114.3 | 14.6 |
| 2 4 −7 | 1.4903 | 62.24 | 2 | 285.7 | 1.3 | 104.9 | 12.1 |
| 2 4 2 | 1.4802 | 62.72 | 2 | 265.1 | 1.1 | 94.3 | 9.7 |
| 0 3 7 | 1.4740 | 63.01 | 2 | 163.0 | 0.4 | 86.3 | 8.0 |
| 2 −6 6 | 1.4724 | 63.09 | 2 | 310.6 | 1.5 | 113.0 | 13.7 |
| 0 4 −9 | 1.4663 | 63.38 | 2 | 251.5 | 1.0 | 101.1 | 10.9 |
| −2 6 3 | 1.4470 | 64.33 | 2 | 224.5 | 0.7 | 114.1 | 13.6 |
| 0 4 6 | 1.4204 | 65.68 | 2 | 287.3 | 1.2 | 98.9 | 9.9 |
| 4 3 −4 | 1.3771 | 68.02 | 2 | 290.7 | 1.1 | 94.2 | 8.6 |
| −2 1 10 | 1.3706 | 68.39 | 2 | 236.2 | 0.7 | 98.1 | 9.2 |

### Limits

As a test, six supercells were drawn from the harmonic phonons' own distribution of displacements, with zero-point motion. This is the rms force that the harmonic constants miss in them, as a share of the whole, at the first of 100, 300 and 600 K where it passes 40%. The test's supercell is smaller than the phonons', and has harmonic constants of its own. A large share need not shift an element's mean frequency much.

| T (K) | All atoms of F2 | Cl | Hg | Bi |
| --- | --- | --- | --- | --- |
| 300 | 55% | 60% | 40% | 36% |

Texture, absorption, anomalous scattering and diffuse scattering are left out. Each ordering is periodic, so lines that come only from its order would be weaker, broader or absent in a disordered sample. The neutron pattern is the nuclei's alone, with no magnetic lines. Neutrons are strongly absorbed by natural Hg, and that absorption is left out. With the force constants interpolated between the supercell's own wave vectors, F2 has imaginary modes down to 0.16i THz, which are left out of any sum that meets them. At q = (0, 0, 1/2) in the conventional cell's reciprocal axes, interpolation gives 0.16i THz, and a supercell that holds that wave vector gives 0.19 THz. So that mode is an artefact of the interpolation. In F2 55% of the rms force at 300 K isn't harmonic, so its values at that temperature and above are rough. No separate long-range electric term is added to the phonons, so the splitting of longitudinal from transverse optical modes is missing at Γ and rough near it.

## Local structure and the atoms' vibrations of polymorph F2

The phonons here are calculated in the learned interatomic potential that was used for the structure search.

Total scattering and X-ray absorption fine structure see distances between atoms, blurred by vibration. Neighbours tend to move together, so the blur is less than their separate motions would give. For two atoms joined by the unit vector d, the mean square relative displacement is σ² = d·U₁·d + d·U₂·d − 2⟨(d·u₁)(d·u₂)⟩, where U is an atom's own mean square displacement and the last term is summed over all the phonons with their phases.

Polymorph F2's values are those of ordering F2-1 (P1, 36 atoms) alone. It stands for 100% of the weight at 300 K, which is its own and that of any other orderings that weren't calculated and are assigned to it. It is periodic, so disorder among the sites isn't included.

### Polymorph F2

The phonons are the learned potential's, from a supercell of 1512 atoms and a mesh of 10×8×6 wave vectors. Distances are those of its static structure, with no thermal expansion.

#### Near contacts

Each row is a set of contacts that symmetry makes equal, in the first shell of its two elements. Two elements are listed if their shortest distance is within 1.25 times the larger of their nearest-neighbour distances. A shell ends at the widest gap in their distances that begins within 1.35 times the shortest. σ² is in Å². The last column is the share of the two atoms' separate motion at 300 K that their moving together removes.

| Pair | Length (Å) | In the primitive cell | σ² at 20 K | σ² at 100 K | σ² at 200 K | σ² at 300 K | σ² at 450 K | σ² at 600 K | Correlation |
| --- | --- | --- | --- | --- | --- | --- | --- | --- | --- |
| Cl–Cl | 1.989 | 1 | 0.0017 | 0.0017 | 0.0018 | 0.0020 | 0.0024 | 0.0030 | 98% |
| Cl–Cl | 1.993 | 1 | 0.0017 | 0.0017 | 0.0018 | 0.0020 | 0.0025 | 0.0030 | 98% |
| Cl–Cl | 2.001 | 1 | 0.0018 | 0.0018 | 0.0019 | 0.0021 | 0.0026 | 0.0032 | 99% |
| Hg–Cl | 2.272 | 1 | 0.0015 | 0.0016 | 0.0018 | 0.0022 | 0.0030 | 0.0038 | 98% |
| Hg–Cl | 2.272 | 1 | 0.0015 | 0.0016 | 0.0018 | 0.0022 | 0.0030 | 0.0039 | 98% |
| Hg–Cl | 2.306 | 1 | 0.0017 | 0.0018 | 0.0021 | 0.0027 | 0.0037 | 0.0048 | 95% |
| Hg–Cl | 2.321 | 1 | 0.0018 | 0.0019 | 0.0023 | 0.0030 | 0.0042 | 0.0054 | 95% |
| Hg–Cl | 2.338 | 1 | 0.0018 | 0.0020 | 0.0025 | 0.0032 | 0.0045 | 0.0058 | 94% |
| Hg–Cl | 2.345 | 1 | 0.0019 | 0.0020 | 0.0026 | 0.0034 | 0.0048 | 0.0062 | 94% |
| Bi–Cl | 2.469 | 1 | 0.0019 | 0.0020 | 0.0025 | 0.0033 | 0.0046 | 0.0059 | 96% |
| Bi–Cl | 2.474 | 1 | 0.0019 | 0.0020 | 0.0026 | 0.0033 | 0.0046 | 0.0060 | 95% |
| Bi–Cl | 2.482 | 1 | 0.0019 | 0.0021 | 0.0027 | 0.0036 | 0.0050 | 0.0065 | 95% |
| Bi–Cl | 2.498 | 1 | 0.0020 | 0.0022 | 0.0029 | 0.0038 | 0.0054 | 0.0070 | 95% |
| Bi–Cl | 2.511 | 1 | 0.0021 | 0.0022 | 0.0030 | 0.0039 | 0.0055 | 0.0072 | 94% |
| Bi–Cl | 2.511 | 1 | 0.0021 | 0.0023 | 0.0031 | 0.0042 | 0.0059 | 0.0077 | 94% |
| Bi–Cl | 2.511 | 1 | 0.0021 | 0.0024 | 0.0033 | 0.0044 | 0.0063 | 0.0082 | 92% |
| Bi–Cl | 2.513 | 1 | 0.0021 | 0.0023 | 0.0031 | 0.0042 | 0.0059 | 0.0077 | 93% |
| Bi–Cl | 2.514 | 1 | 0.0021 | 0.0024 | 0.0033 | 0.0045 | 0.0064 | 0.0083 | 93% |
| Bi–Cl | 2.517 | 1 | 0.0021 | 0.0024 | 0.0032 | 0.0043 | 0.0061 | 0.0080 | 92% |
| Bi–Cl | 2.533 | 1 | 0.0022 | 0.0025 | 0.0034 | 0.0046 | 0.0065 | 0.0085 | 94% |
| Bi–Cl | 2.535 | 1 | 0.0022 | 0.0025 | 0.0034 | 0.0046 | 0.0066 | 0.0086 | 92% |
| Bi–Cl | 2.546 | 1 | 0.0022 | 0.0026 | 0.0036 | 0.0049 | 0.0070 | 0.0092 | 94% |
| Bi–Cl | 2.553 | 1 | 0.0023 | 0.0027 | 0.0038 | 0.0052 | 0.0074 | 0.0097 | 90% |
| Bi–Cl | 2.567 | 1 | 0.0023 | 0.0027 | 0.0038 | 0.0051 | 0.0074 | 0.0096 | 90% |

Where a shell is narrow, a measurement sees its thermal σ² and the static variance of its lengths added together. By kind, and split at any gap of over 0.2 Å, these are:

| Pair | Contacts in the primitive cell | Mean length (Å) | Static variance (Å²) | Thermal σ² at 20 K (Å²) | At 300 K | Range of lengths (Å) | Range of σ² at 300 K |
| --- | --- | --- | --- | --- | --- | --- | --- |
| Cl–Cl | 3 | 1.994 | 0.0000 | 0.0017 | 0.0020 | 1.989 to 2.001 | 0.0020 to 0.0021 |
| Hg–Cl | 6 | 2.309 | 0.0008 | 0.0017 | 0.0028 | 2.272 to 2.345 | 0.0022 to 0.0034 |
| Bi–Cl | 15 | 2.516 | 0.0007 | 0.0021 | 0.0043 | 2.469 to 2.567 | 0.0033 to 0.0052 |

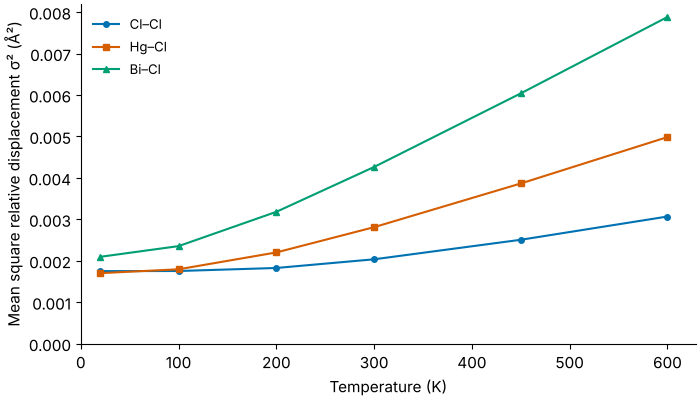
The mean σ² of each kind of near contact in F2. A stiff bond has a small value that rises slowly.

#### Pair distribution

Every pair within 13.5 Å adds a Gaussian of variance σ² at its distance. With ρᵢⱼ(r) the pairs of two elements per Å and per atom, each counted from both of its atoms, ρ the atoms per Å³ and w an element's weight, G(r) = Σ wᵢ·wⱼ·ρᵢⱼ(r)/(⟨w⟩²·r) − 4πr·ρ. Here ρ = 1/28.231. For X-rays w is taken as the atomic number, and for neutrons it is the natural element's scattering length in pymatgen's table. At 300 K, in 1/Å²:

| r (Å) | X-rays | neutrons |
| --- | --- | --- |
| 1.20 | −0.53 | −0.53 |
| 1.30 | −0.58 | −0.58 |
| 1.40 | −0.62 | −0.62 |
| 1.50 | −0.67 | −0.67 |
| 1.60 | −0.71 | −0.71 |
| 1.70 | −0.76 | −0.76 |
| 1.80 | −0.80 | −0.80 |
| 1.90 | −0.82 | −0.76 |
| 2.00 | −0.68 | −0.18 |
| 2.10 | −0.92 | −0.89 |
| 2.20 | −0.71 | −0.73 |
| 2.30 | 0.30 | 0.21 |
| 2.40 | 0.08 | −0.23 |
| 2.50 | 1.59 | 0.57 |
| 2.60 | 0.14 | −0.29 |
| 2.70 | −0.91 | −0.91 |
| 2.80 | −0.85 | −0.85 |
| 2.90 | −0.55 | −0.60 |
| 3.00 | −0.17 | −0.27 |
| 3.10 | 0.18 | 0.10 |
| 3.20 | 0.39 | 0.47 |
| 3.30 | 0.40 | 0.92 |
| 3.40 | 0.28 | 1.44 |
| 3.50 | 0.07 | 1.74 |
| 3.60 | −0.23 | 1.53 |
| 3.70 | −0.52 | 0.96 |
| 3.80 | −0.57 | 0.45 |
| 3.90 | −0.19 | 0.15 |
| 4.00 | 0.44 | 0.01 |
| 4.10 | 0.65 | −0.15 |
| 4.20 | 0.20 | −0.40 |
| 4.30 | −0.26 | −0.62 |
| 4.40 | −0.27 | −0.70 |
| 4.50 | 0.06 | −0.60 |
| 4.60 | 0.41 | −0.42 |
| 4.70 | 0.58 | −0.34 |
| 4.80 | 0.55 | −0.32 |
| 4.90 | 0.37 | −0.31 |
| 5.00 | 0.12 | −0.33 |
| 5.10 | −0.09 | −0.36 |
| 5.20 | −0.18 | −0.32 |
| 5.30 | −0.10 | −0.21 |
| 5.40 | 0.09 | −0.05 |
| 5.50 | 0.30 | 0.12 |
| 5.60 | 0.47 | 0.28 |
| 5.70 | 0.57 | 0.40 |
| 5.80 | 0.56 | 0.45 |
| 5.90 | 0.40 | 0.39 |
| 6.00 | 0.09 | 0.25 |
| 6.10 | −0.25 | 0.08 |
| 6.20 | −0.50 | −0.04 |
| 6.30 | −0.59 | −0.07 |
| 6.40 | −0.48 | 0.02 |
| 6.50 | −0.18 | 0.20 |
| 6.60 | 0.21 | 0.43 |
| 6.70 | 0.51 | 0.61 |
| 6.80 | 0.58 | 0.66 |
| 6.90 | 0.38 | 0.56 |
| 7.00 | 0.06 | 0.33 |
| 7.10 | −0.26 | 0.04 |
| 7.20 | −0.51 | −0.26 |
| 7.30 | −0.67 | −0.52 |
| 7.40 | −0.76 | −0.72 |
| 7.50 | −0.74 | −0.81 |
| 7.60 | −0.63 | −0.78 |
| 7.70 | −0.44 | −0.61 |
| 7.80 | −0.20 | −0.35 |
| 7.90 | 0.07 | −0.07 |
| 8.00 | 0.34 | 0.14 |

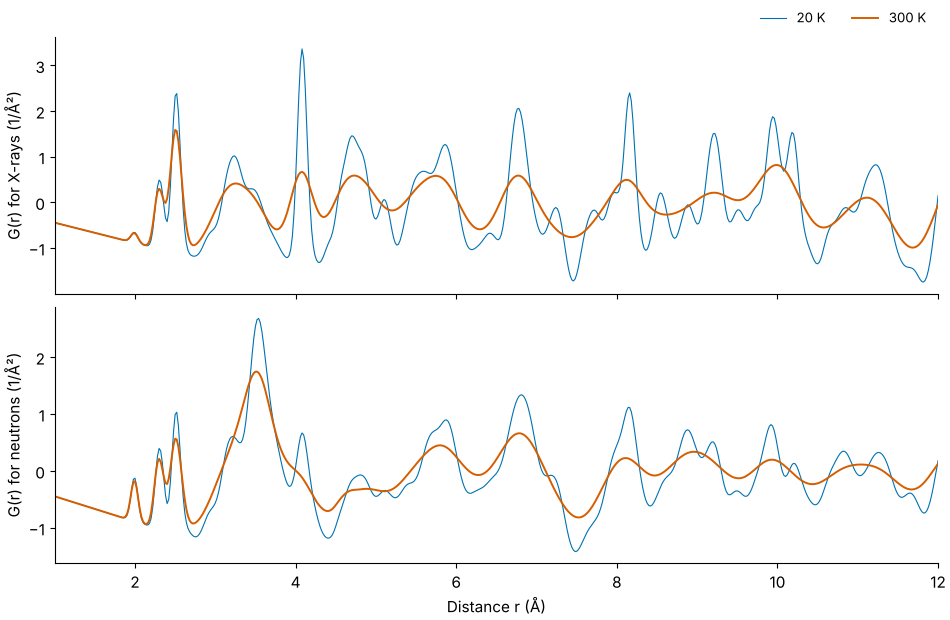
The reduced pair distribution function of F2 at 20 and 300 K, weighted for X-rays and for neutrons. The peaks' widths come from harmonic vibration alone, with no instrument's blur.

#### Kinetic energies and isotopes

An atom's kinetic energy K is half of its share of every mode's energy, and its mean force constant is its mass times its mean square angular frequency. K exceeds the classical 3kT/2 by an amount that, when hot, goes as the force constant over the mass, so among one element's sites the stiffest draws the heavy isotopes most. Modes too soft to count elsewhere are given their classical energy here. For a nominal isotope one unit heavier than the element's mean mass m, whether or not it has one, ln β = (K/kT − 3/2)/(m + 1), to first order in the mass. For the first site below at 300 K that is (42.164/25.852 − 1.5)/(35.45 + 1) = 3.59×10⁻³. Between two phases at equilibrium the difference of their 1000 ln β is the vibrational part of the fractionation, per thousand. In the heaviest elements the nucleus's size matters more.

| Element | Atoms | Nearest neighbour (Å) | K at 20 K (meV) | K at 300 K | K at 600 K | Force constant (N/m) | 1000 ln β at 300 K | At 600 K |
| --- | --- | --- | --- | --- | --- | --- | --- | --- |
| Cl | 1 | 2.272 | 16.925 | 42.164 | 79.301 | 99 | 3.59 | 0.93 |
| Cl | 1 | 2.553 | 14.999 | 41.072 | 78.720 | 66 | 2.43 | 0.62 |
| Cl | 1 | 2.321 | 15.075 | 41.508 | 78.955 | 79 | 2.90 | 0.74 |
| Cl | 1 | 1.993 | 13.957 | 42.505 | 79.555 | 115 | 3.96 | 1.06 |
| Cl | 1 | 2.546 | 15.524 | 41.193 | 78.782 | 69 | 2.56 | 0.65 |
| Cl | 1 | 2.001 | 14.305 | 42.363 | 79.468 | 110 | 3.80 | 1.01 |
| Cl | 1 | 1.993 | 13.278 | 42.342 | 79.469 | 110 | 3.78 | 1.02 |
| Cl | 1 | 2.514 | 15.636 | 41.309 | 78.843 | 73 | 2.69 | 0.68 |
| Cl | 1 | 2.511 | 14.952 | 41.135 | 78.755 | 68 | 2.50 | 0.64 |
| Cl | 1 | 2.345 | 16.018 | 41.570 | 78.983 | 81 | 2.96 | 0.76 |
| Cl | 1 | 2.567 | 15.065 | 41.250 | 78.813 | 71 | 2.62 | 0.67 |
| Cl | 1 | 2.482 | 15.656 | 41.408 | 78.897 | 76 | 2.79 | 0.71 |
| Cl | 1 | 2.641 | 9.873 | 39.838 | 78.092 | 30 | 1.13 | 0.28 |
| Cl | 1 | 1.989 | 13.638 | 42.439 | 79.523 | 114 | 3.89 | 1.04 |
| Cl | 1 | 2.272 | 15.778 | 41.979 | 79.208 | 94 | 3.40 | 0.88 |
| Cl | 1 | 2.535 | 15.279 | 41.200 | 78.787 | 70 | 2.57 | 0.65 |
| Cl | 1 | 2.306 | 15.674 | 41.743 | 79.078 | 86 | 3.15 | 0.81 |
| Cl | 1 | 2.517 | 14.886 | 41.155 | 78.766 | 68 | 2.52 | 0.64 |
| Cl | 1 | 2.513 | 16.070 | 41.425 | 78.903 | 76 | 2.81 | 0.71 |
| Cl | 1 | 2.511 | 14.529 | 41.133 | 78.755 | 68 | 2.50 | 0.64 |
| Cl | 1 | 2.498 | 14.193 | 41.062 | 78.719 | 66 | 2.42 | 0.62 |
| Cl | 1 | 2.533 | 15.828 | 41.305 | 78.839 | 73 | 2.68 | 0.68 |
| Cl | 1 | 2.474 | 15.222 | 41.352 | 78.869 | 74 | 2.73 | 0.70 |
| Cl | 1 | 2.338 | 16.209 | 41.658 | 79.029 | 83 | 3.06 | 0.78 |
| Cl | 1 | 2.001 | 14.116 | 42.357 | 79.465 | 110 | 3.80 | 1.01 |
| Cl | 1 | 2.469 | 15.231 | 41.362 | 78.875 | 75 | 2.74 | 0.70 |
| Cl | 1 | 2.511 | 15.072 | 41.210 | 78.794 | 70 | 2.58 | 0.66 |
| Cl | 1 | 1.989 | 15.014 | 42.704 | 79.659 | 121 | 4.17 | 1.12 |
| Hg | 1 | 2.306 | 6.870 | 39.666 | 78.013 | 147 | 0.17 | 0.04 |
| Hg | 1 | 2.272 | 7.003 | 39.817 | 78.094 | 173 | 0.20 | 0.05 |
| Hg | 1 | 2.321 | 6.783 | 39.624 | 77.990 | 139 | 0.16 | 0.04 |
| Bi | 1 | 2.469 | 7.648 | 39.668 | 78.009 | 151 | 0.16 | 0.04 |
| Bi | 1 | 2.498 | 7.971 | 39.710 | 78.030 | 158 | 0.17 | 0.04 |
| Bi | 1 | 2.511 | 7.745 | 39.690 | 78.020 | 155 | 0.17 | 0.04 |
| Bi | 1 | 2.482 | 7.701 | 39.694 | 78.022 | 155 | 0.17 | 0.04 |
| Bi | 1 | 2.474 | 7.825 | 39.719 | 78.035 | 160 | 0.17 | 0.04 |

### Limits

As a test, six supercells were drawn from the harmonic phonons' own distribution of displacements, with zero-point motion. This is the rms force that the harmonic constants miss in them, as a share of the whole, at the first of 100, 300 and 600 K where it passes 40%. The test's supercell is smaller than the phonons', and has harmonic constants of its own. A large share need not shift an element's mean frequency much.

| T (K) | All atoms of F2 | Cl | Hg | Bi |
| --- | --- | --- | --- | --- |
| 300 | 55% | 60% | 40% | 36% |

The motion is harmonic, so the peaks are symmetric. These values have no error bar of their own. With the force constants interpolated between the supercell's own wave vectors, F2 has imaginary modes down to 0.16i THz, which are left out of any sum that meets them. At q = (0, 0, 1/2) in the conventional cell's reciprocal axes, interpolation gives 0.16i THz, and a supercell that holds that wave vector gives 0.19 THz. So that mode is an artefact of the interpolation. The potential has no spins, so magnetic order, its heat capacity and its coupling to the lattice are left out. In F2 55% of the rms force at 300 K isn't harmonic, so its values at that temperature and above are rough. No separate long-range electric term is added to the phonons, so the splitting of longitudinal from transverse optical modes is missing at Γ and rough near it. Neutrons are strongly absorbed by natural Hg, and that absorption is left out.

## Optical properties of Hg3Bi5Cl28 in polymorph F2

Values are for ordering F2-1 (P1) alone. It stands for 100% of this polymorph's weight at 300 K, which includes any orderings that have no DFT of their own.

#### Set-up

The cell has 36 atoms, and these vectors in Å, which fix the axes x, y and z and all fractional coordinates: a₁ = (8.0133, -0.0346, -0.0120); a₂ = (-3.7390, 9.0420, 0.0312); a₃ = (-1.9278, -3.8637, 13.5971). The ground state is that of r²SCAN+rVV10 in VASP, at 600 eV on a 3×2×2 mesh, with 341 valence electrons. No Hubbard U is added. The spins are in the lowest collinear order that was found for a cell of 36 atoms, with all parallel.

```
       N       E                     dE             d eps       ncg     rms          rms(c)
DAV:   1     0.565464906860E+04    0.56546E+04   -0.16754E+05  7220   0.214E+03
DAV:   2     0.841073346251E+03   -0.48136E+04   -0.46261E+04  6580   0.697E+02
DAV:   3    -0.491977753562E+03   -0.13331E+04   -0.12483E+04  9690   0.377E+02
DAV:   4    -0.717826964494E+03   -0.22585E+03   -0.21848E+03 11510   0.182E+02
DAV:   5    -0.731462032203E+03   -0.13635E+02   -0.13294E+02 11590   0.584E+01
DAV:   6    -0.732006967888E+03   -0.54494E+00   -0.54121E+00 11310   0.100E+01    0.500E+01
DAV:   7    -0.629805128250E+03    0.10220E+03   -0.22690E+01  9640   0.394E+01    0.383E+01
DAV:   8    -0.627097010566E+03    0.27081E+01   -0.17098E+01 11370   0.171E+01    0.200E+01
DAV:   9    -0.628640619371E+03   -0.15436E+01   -0.59420E+00 10590   0.685E+00    0.977E+00
DAV:  10    -0.627422621834E+03    0.12180E+01   -0.20658E+00 10700   0.818E+00    0.282E+00
DAV:  11    -0.627336008956E+03    0.86613E-01   -0.11464E+00 10650   0.287E+00    0.103E+00
DAV:  12    -0.627339452742E+03   -0.34438E-02   -0.65440E-02  9990   0.105E+00    0.808E-01
DAV:  13    -0.627339059341E+03    0.39340E-03   -0.90849E-03 10060   0.352E-01    0.552E-01
DAV:  14    -0.627338116214E+03    0.94313E-03   -0.77346E-03 10270   0.546E-01    0.169E-01
DAV:  15    -0.627338049513E+03    0.66702E-04   -0.33142E-03  8990   0.179E-01    0.132E-01
DAV:  16    -0.627337869976E+03    0.17954E-03   -0.53136E-04  9560   0.851E-02    0.107E-01
DAV:  17    -0.627337676914E+03    0.19306E-03   -0.11454E-04  8020   0.587E-02    0.719E-02
DAV:  18    -0.627337369487E+03    0.30743E-03   -0.54181E-04  9450   0.111E-01    0.537E-02
DAV:  19    -0.627337381804E+03   -0.12317E-04   -0.46418E-04  8200   0.538E-02    0.468E-02
DAV:  20    -0.627337360719E+03    0.21085E-04   -0.10479E-04  7900   0.299E-02    0.344E-02
DAV:  21    -0.627337357290E+03    0.34289E-05   -0.11983E-05  4530   0.198E-02
   1 F= -.62733736E+03 E0= -.62733736E+03  d E =-.155395E-76  mag=     1.0000
```

Its density was then held while many empty bands were found on other meshes. ε₂ is the sum of the squared dipoles of all the vertical transitions at each energy, broadened by Gaussians of 0.1 eV, since tetrahedra need too much memory in so large a cell. This treats electrons and holes as independent, so it has no excitons, no local fields and no transitions that need a phonon. These are the optical run's main settings.

```
ENCUT = 600
NBANDS = 447
ISMEAR = 0
SIGMA = 0.1
ISPIN = 2
METAGGA = R2SCAN
LUSE_VDW = True
BPARAM = 11.95
CPARAM = 0.0093
ICHARG = 11
LOPTICS = True
OMEGAMAX = 120
NEDOS = 12001
CSHIFT = 1e-06
```

#### Convergence

On the 2×2×1 mesh VASP's real part begins with the static tensor:

```
  frequency dependent      REAL DIELECTRIC FUNCTION (independent particle, no local field effects) density-density
     E(ev)        X           Y           Z
    0.000000    4.766930    5.153326    4.297816
```

On the 3×3×2 mesh VASP's real part begins with the static tensor:

```
  frequency dependent      REAL DIELECTRIC FUNCTION (independent particle, no local field effects) density-density
     E(ev)        X           Y           Z
    0.000000    4.733505    5.146363    4.313695
```

| Mesh | Distinct points | Bands | Complete to (eV) | Least direct gap (eV) | ε₁(0) along x | Along y | Along z | Mean |
| --- | --- | --- | --- | --- | --- | --- | --- | --- |
| 2×2×1 | 4 | 450 | 23.64 | 0.966 | 4.766 | 5.150 | 4.297 | 4.738 |
| 3×3×2 | 10 | 480 | 25.13 | 0.966 | 4.733 | 5.144 | 4.313 | 4.730 |

A run is complete up to its top band's lowest level, measured from the valence top. VASP rounds the number of bands up to suit its processors, so two meshes can have unlike numbers. The finer mesh is the one used from here on. As a check, the static limit was also summed directly from the dipoles at the mesh's points, as ε = 1 + (8π e²/V) Σ w r²/ΔE, where r² is the squared dipole as a mean over x, y and z, with e² = 14.400 eV Å, V = 984.01 Å³ and w each point's weight with its spins. That gives 4.730, against 4.731 from VASP. Up to 21 eV, where both runs are complete, this sum is 4.666 on the coarser mesh and 4.647 on the finer. The table shows how this sum and the oscillator strengths build up with the transitions' energy.

| Up to (eV) | ε₁(0) so far | Electrons' worth of strength |
| --- | --- | --- |
| 1 | 1.001 | 0.00 |
| 2 | 1.247 | 0.34 |
| 3 | 1.286 | 0.50 |
| 4 | 1.439 | 1.96 |
| 5 | 1.958 | 9.73 |
| 6 | 2.801 | 27.80 |
| 7 | 3.199 | 39.51 |
| 8 | 3.375 | 46.54 |
| 10 | 3.646 | 61.73 |
| 12 | 4.026 | 94.97 |
| 14 | 4.326 | 130.69 |
| 16 | 4.488 | 156.28 |
| 18 | 4.577 | 174.53 |
| 20 | 4.630 | 188.16 |
| 22 | 4.661 | 197.66 |
| 24 | 4.680 | 204.84 |
| 26 | 4.692 | 210.20 |
| 28 | 4.706 | 217.62 |
| 30 | 4.710 | 220.13 |
| all | 4.730 | 245.76 |

A complete set of bands would give about the cell's 341 electrons, so 95 are missing, all in transitions above 25.13 eV. One electron's strength at the energy ΔE adds (4π e² ħ²/mV)/ΔE² = 1.40 eV²/ΔE² to the static permittivity. So the permittivity here is too low, by at most 95 × 1.40/25.13² = 0.21, and by less as far as those transitions lie higher.

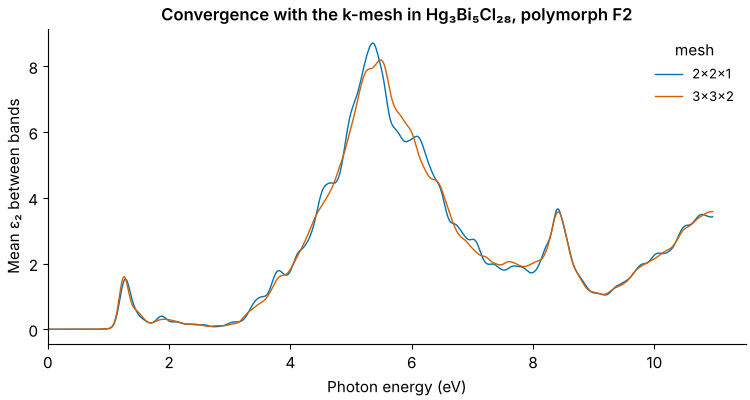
The mean ε₂ of transitions between bands on each k-mesh, as calculated, with no shift and no further smoothing.

#### The gap

The band edges were sought on the finer mesh and in a further run at the held density, at Γ and at the band edges' own points. These are VASP's levels in eV round the gap, where the edges and the least direct gap lie.

```
 spin component 2
 k-point     1 :       0.0000    0.0000    0.5000
  band No.  band energies     occupation
    169       0.5977      1.00000
    170       0.8269      1.00000
    171       1.7924      0.00000
    172       3.5736      0.00000
 spin component 2
 k-point     2 :       0.0000    0.3333    0.0000
  band No.  band energies     occupation
    169       0.5255      1.00000
    170       0.8191      1.00000
    171       1.7860      0.00000
    172       3.7543      0.00000
```

So r²SCAN+rVV10 has the valence top at (0, 0, 0.5), spin 2 and the conduction bottom at (0, 0.333, 0), spin 2, and its gap is 1.7860 − 0.8269 = 0.959 eV. The least direct gap is 0.966 eV, at (0, 0, 0.5), spin 2.

A semilocal functional tends to make gaps too narrow, so the levels were calculated again in the hybrid HSE06. A gap needs fewer k-points than a spectrum does. It was run at 500 eV on a 2×2×1 mesh, with the band edges' own points added at no weight where the mesh lacks them. r²SCAN was run first with the same settings and no rVV10, to give the starting orbitals and a gap to compare with.

```
 spin component 1
 k-point     1 :       0.0000    0.0000    0.0000
  band No.  band energies     occupation
    170       0.7188      1.00000
    171       0.8178      1.00000
    172       3.5896      0.00000
    173       3.8550      0.00000
 k-point     2 :       0.5000    0.0000    0.0000
  band No.  band energies     occupation
    170       0.6493      1.00000
    171       0.7166      1.00000
    172       3.6944      0.00000
    173       4.0309      0.00000
 k-point     3 :       0.0000    0.5000    0.0000
  band No.  band energies     occupation
    170       0.6804      1.00000
    171       0.8123      1.00000
    172       3.8245      0.00000
    173       3.9148      0.00000
 k-point     4 :       0.5000    0.5000    0.0000
  band No.  band energies     occupation
    170       0.6149      1.00000
    171       0.7250      1.00000
    172       3.6976      0.00000
    173       4.0307      0.00000
 k-point     5 :       0.0000    0.0000    0.5000
  band No.  band energies     occupation
    170       0.7143      1.00000
    171       0.8182      1.00000
    172       3.6031      0.00000
    173       3.7818      0.00000
 k-point     6 :       0.0000    0.3333    0.0000
  band No.  band energies     occupation
    170       0.6878      1.00000
    171       0.8138      1.00000
    172       3.7725      0.00000
    173       3.8794      0.00000
 spin component 2
 k-point     1 :       0.0000    0.0000    0.0000
  band No.  band energies     occupation
    169       0.5986      1.00000
    170       0.8294      1.00000
    171       1.8060      0.00000
    172       3.5980      0.00000
 k-point     2 :       0.5000    0.0000    0.0000
  band No.  band energies     occupation
    169       0.5609      1.00000
    170       0.6729      1.00000
    171       1.8203      0.00000
    172       3.7176      0.00000
 k-point     3 :       0.0000    0.5000    0.0000
  band No.  band energies     occupation
    169       0.5134      1.00000
    170       0.8196      1.00000
    171       1.7971      0.00000
    172       3.8386      0.00000
 k-point     4 :       0.5000    0.5000    0.0000
  band No.  band energies     occupation
    169       0.5894      1.00000
    170       0.6440      1.00000
    171       1.8079      0.00000
    172       3.7223      0.00000
 k-point     5 :       0.0000    0.0000    0.5000
  band No.  band energies     occupation
    169       0.6036      1.00000
    170       0.8300      1.00000
    171       1.8059      0.00000
    172       3.6065      0.00000
 k-point     6 :       0.0000    0.3333    0.0000
  band No.  band energies     occupation
    169       0.5325      1.00000
    170       0.8222      1.00000
    171       1.7997      0.00000
    172       3.7815      0.00000
```

Its gap is 1.7971 − 0.8300 = 0.967 eV, and its least direct gap among these few points 0.976 eV. The hybrid then took these settings and cycles.

```
ENCUT = 500
NBANDS = 184
ISPIN = 2
GGA = PE
LHFCALC = True
HFSCREEN = 0.20787
PRECFOCK = Fast
```

```
       N       E                     dE             d eps       ncg     rms          rms(c)
DAV:   1    -0.121188062852E+03   -0.12119E+03   -0.43827E+00  4800   0.851E+00    0.327E+00
DAV:   2    -0.121265697477E+03   -0.77635E-01   -0.56009E-01  7568   0.323E+00    0.360E+00
DAV:   3    -0.121266859548E+03   -0.11621E-02   -0.26631E-02  6776   0.603E-01    0.285E+00
DAV:   4    -0.121264671786E+03    0.21878E-02   -0.52436E-03  4704   0.264E-01    0.221E+00
DAV:   5    -0.121263792148E+03    0.87964E-03   -0.17003E-03  3040   0.207E-01    0.166E+00
DAV:   6    -0.121263460105E+03    0.33204E-03   -0.12720E-03  2800   0.223E-01    0.125E+00
DAV:   7    -0.121263411310E+03    0.48795E-04   -0.15847E-03  3024   0.219E-01
   1 F= -.12126341E+03 E0= -.12126341E+03  d E =-.286270E-28  mag=     1.0000
```

These are its levels at every point that was run.

```
 spin component 1
 k-point     1 :       0.0000    0.0000    0.0000
  band No.  band energies     occupation
    170       0.1375      1.00000
    171       0.1706      1.00000
    172       3.8039      0.00000
    173       4.2001      0.00000
 k-point     2 :       0.5000    0.0000    0.0000
  band No.  band energies     occupation
    170       0.0320      1.00000
    171       0.1252      1.00000
    172       4.2451      0.00000
    173       4.4770      0.00000
 k-point     3 :       0.0000    0.5000    0.0000
  band No.  band energies     occupation
    170       0.0879      1.00000
    171       0.1643      1.00000
    172       4.2149      0.00000
    173       4.3352      0.00000
 k-point     4 :       0.5000    0.5000    0.0000
  band No.  band energies     occupation
    170      -0.0333      1.00000
    171       0.1303      1.00000
    172       4.2502      0.00000
    173       4.4495      0.00000
 k-point     5 :       0.0000    0.0000    0.5000
  band No.  band energies     occupation
    170       0.1313      1.00000
    171       0.1717      1.00000
    172       3.8114      0.00000
    173       4.1750      0.00000
 k-point     6 :       0.0000    0.3333    0.0000
  band No.  band energies     occupation
    170       0.0967      1.00000
    171       0.1663      1.00000
    172       4.0958      0.00000
    173       4.3183      0.00000
 spin component 2
 k-point     1 :       0.0000    0.0000    0.0000
  band No.  band energies     occupation
    169       0.0335      1.00000
    170       0.1789      1.00000
    171       2.2016      0.00000
    172       3.8098      0.00000
 k-point     2 :       0.5000    0.0000    0.0000
  band No.  band energies     occupation
    169      -0.0305      1.00000
    170       0.0709      1.00000
    171       2.2170      0.00000
    172       4.2649      0.00000
 k-point     3 :       0.0000    0.5000    0.0000
  band No.  band energies     occupation
    169      -0.0495      1.00000
    170       0.1673      1.00000
    171       2.1995      0.00000
    172       4.2205      0.00000
 k-point     4 :       0.5000    0.5000    0.0000
  band No.  band energies     occupation
    169      -0.0230      1.00000
    170       0.0252      1.00000
    171       2.2103      0.00000
    172       4.2719      0.00000
 k-point     5 :       0.0000    0.0000    0.5000
  band No.  band energies     occupation
    169       0.0436      1.00000
    170       0.1805      1.00000
    171       2.2017      0.00000
    172       3.8131      0.00000
 k-point     6 :       0.0000    0.3333    0.0000
  band No.  band energies     occupation
    169      -0.0310      1.00000
    170       0.1704      1.00000
    171       2.2007      0.00000
    172       4.0995      0.00000
```

The valence top lies at (0, 0, 0.5) in spin 2 and the conduction bottom at (0, 0.5, 0) in spin 2, so the gap is 2.1995 − 0.1805 = 2.019 eV. Among these points the least direct gap is 2.021 eV, at (0, 0, 0.5). At the same settings the hybrid thus changes the gap by +1.052 eV. Those settings, with no rVV10, a lower cutoff and fewer points, take the gap from r²SCAN+rVV10's 0.959 to 0.967 eV, which no error bar here covers. Against the gap of the spectrum's own bands, HSE06's lies 2.0190 − 0.9591 = 1.0599 eV higher. Moving all their empty levels up by that puts their least direct gap at 0.966 + 1.060 = 2.03 eV.

These are the gaps within each spin, from the levels of those two runs.

| Spin | r²SCAN (eV) | HSE06 (eV) | Change |
| --- | --- | --- | --- |
| 1 | 2.772 | 3.632 | +0.860 |
| 2 | 0.967 | 2.019 | +1.052 |

For an error bar both were run again on a 2×1×1 mesh. First r²SCAN, then HSE06:

```
 spin component 2
 k-point     3 :       0.0000    0.0000    0.5000
  band No.  band energies     occupation
    169       0.6036      1.00000
    170       0.8295      1.00000
    171       1.8076      0.00000
    172       3.6044      0.00000
 spin component 2
 k-point     4 :       0.0000    0.3333    0.0000
  band No.  band energies     occupation
    169       0.5316      1.00000
    170       0.8215      1.00000
    171       1.8014      0.00000
    172       3.7801      0.00000
```

```
 spin component 2
 k-point     1 :       0.0000    0.0000    0.0000
  band No.  band energies     occupation
    169       0.0312      1.00000
    170       0.1783      1.00000
    171       2.2110      0.00000
    172       3.8133      0.00000
 spin component 2
 k-point     4 :       0.0000    0.3333    0.0000
  band No.  band energies     occupation
    169      -0.0243      1.00000
    170       0.1732      1.00000
    171       2.1949      0.00000
    172       4.0967      0.00000
```

Here the gaps are 1.8014 − 0.8295 = 0.972 eV and 2.1949 − 0.1783 = 2.017 eV, so the hybrid's change is +1.045 eV. HSE06's gaps on the two meshes differ by |2.0190 − 2.0166| = 0.0024 eV.

Spin–orbit coupling was left out, since no p, d or f shell of arsenic or a heavier element makes up 5% of either band edge.

#### Which transitions are allowed

A transition's oscillator strength along an axis is f = ΔE |r|² / (ħ²/2m), with r the dipole between its two states, read from VASP's file WAVEDER. It is added up over degenerate levels, for one spin. ħ²/2m is 3.810 eV Å². Here and below, physical constants are CODATA's. V1 is the highest filled band and C1 the lowest empty one. Here a transition counts as allowed if f reaches 0.05 along some axis, as forbidden if it stays under 0.001, and as weak in between. These are the lowest at the points of the further run, among those from at most the 11 highest filled bands to at most the 7 lowest empty ones, with r²SCAN+rVV10's own energies.

At (0, 0, 0.5):

| ΔE (eV) | Spin | From | To | r² along x, y, z (Å²) | f along x | f along y | f along z | Kind |
| --- | --- | --- | --- | --- | --- | --- | --- | --- |
| 0.966 | 2 | V1 (Cl p 100%) | C1 (Cl p 97%) | 0.0067, 0.0161, 0.0000 | 0.0017 | 0.0041 | 0.0000 | weak |
| 1.195 | 2 | V2 (Cl p 94%) | C1 (Cl p 97%) | 0.0020, 1.1598, 0.2257 | 0.0006 | 0.3637 | 0.0708 | allowed |
| 1.281 | 2 | V3 (Cl p 89%) | C1 (Cl p 97%) | 0.0011, 0.0098, 0.0971 | 0.0004 | 0.0033 | 0.0327 | weak |
| 1.371 | 2 | V4 (Cl p 76% and Hg d 20%) | C1 (Cl p 97%) | 0.0502, 0.0497, 0.0346 | 0.0181 | 0.0179 | 0.0124 | weak |
| 1.399 | 2 | V5 (Cl p 92%) | C1 (Cl p 97%) | 0.0069, 0.2808, 0.0605 | 0.0026 | 0.1031 | 0.0222 | allowed |
| 1.465 | 2 | V6 (Cl p 92%) | C1 (Cl p 97%) | 0.0062, 0.0941, 0.0000 | 0.0024 | 0.0362 | 0.0000 | weak |
| 1.509 | 2 | V7 (Cl p 87% and Hg d 11%) | C1 (Cl p 97%) | 0.0001, 0.0042, 0.0007 | 0.0001 | 0.0016 | 0.0003 | weak |
| 1.606 | 2 | V8 (Cl p 94%) | C1 (Cl p 97%) | 0.0164, 0.0148, 0.0005 | 0.0069 | 0.0062 | 0.0002 | weak |
| 1.696 | 2 | V9 (Cl p 75% and Bi s 16%) | C1 (Cl p 97%) | 0.0041, 0.0447, 0.1060 | 0.0018 | 0.0199 | 0.0472 | weak |
| 1.718 | 2 | V10 (Cl p 84% and Bi s 11%) | C1 (Cl p 97%) | 0.0002, 0.0151, 0.0078 | 0.0001 | 0.0068 | 0.0035 | weak |
| 1.764 | 2 | V11 (Cl p 91%) | C1 (Cl p 97%) | 0.0061, 0.0223, 0.0038 | 0.0028 | 0.0103 | 0.0018 | weak |
| 2.747 | 2 | V1 (Cl p 100%) | C2 (Bi p 44%, Cl p 19%, Hg s 18% and Cl s 11%) | 0.0041, 0.0001, 0.0009 | 0.0029 | 0.0001 | 0.0007 | weak |

At (0, 0.333, 0):

| ΔE (eV) | Spin | From | To | r² along x, y, z (Å²) | f along x | f along y | f along z | Kind |
| --- | --- | --- | --- | --- | --- | --- | --- | --- |
| 0.967 | 2 | V1 (Cl p 100%) | C1 (Cl p 97%) | 0.0060, 0.0092, 0.0038 | 0.0015 | 0.0024 | 0.0010 | weak |
| 1.260 | 2 | V2 (Cl p 95%) | C1 (Cl p 97%) | 0.0033, 1.4192, 0.1814 | 0.0011 | 0.4695 | 0.0600 | allowed |
| 1.293 | 2 | V3 (Cl p 96%) | C1 (Cl p 97%) | 0.0139, 0.0657, 0.1371 | 0.0047 | 0.0223 | 0.0466 | weak |
| 1.367 | 2 | V4 (Cl p 85% and Hg d 11%) | C1 (Cl p 97%) | 0.0049, 0.0442, 0.0343 | 0.0018 | 0.0159 | 0.0123 | weak |
| 1.405 | 2 | V5 (Cl p 78% and Hg d 19%) | C1 (Cl p 97%) | 0.0218, 0.0134, 0.0524 | 0.0080 | 0.0049 | 0.0193 | weak |
| 1.458 | 2 | V6 (Cl p 96%) | C1 (Cl p 97%) | 0.0159, 0.2886, 0.0337 | 0.0061 | 0.1104 | 0.0129 | allowed |
| 1.527 | 2 | V7 (Cl p 83% and Hg d 13%) | C1 (Cl p 97%) | 0.0310, 0.0693, 0.0243 | 0.0124 | 0.0278 | 0.0097 | weak |
| 1.640 | 2 | V8 (Cl p 86%) | C1 (Cl p 97%) | 0.0139, 0.0229, 0.0045 | 0.0060 | 0.0098 | 0.0019 | weak |
| 1.680 | 2 | V9 (Cl p 82%) | C1 (Cl p 97%) | 0.0000, 0.0310, 0.0098 | 0.0000 | 0.0137 | 0.0043 | weak |
| 1.728 | 2 | V10 (Cl p 87%) | C1 (Cl p 97%) | 0.0040, 0.0181, 0.0091 | 0.0018 | 0.0082 | 0.0041 | weak |
| 1.794 | 2 | V11 (Cl p 87%) | C1 (Cl p 97%) | 0.0009, 0.0479, 0.0964 | 0.0004 | 0.0226 | 0.0454 | weak |
| 2.935 | 1 | V1 (Cl p 100%) | C1 (Cl p 40%, Hg s 24%, Bi p 18% and Cl s 10%) | 0.0025, 0.0005, 0.0004 | 0.0019 | 0.0004 | 0.0003 | weak |

At Γ:

| ΔE (eV) | Spin | From | To | r² along x, y, z (Å²) | f along x | f along y | f along z | Kind |
| --- | --- | --- | --- | --- | --- | --- | --- | --- |
| 0.966 | 2 | V1 (Cl p 100%) | C1 (Cl p 96%) | 0.0078, 0.0202, 0.0002 | 0.0020 | 0.0051 | 0.0000 | weak |
| 1.200 | 2 | V2 (Cl p 96%) | C1 (Cl p 96%) | 0.0055, 1.1335, 0.1852 | 0.0017 | 0.3570 | 0.0583 | allowed |
| 1.293 | 2 | V3 (Cl p 90%) | C1 (Cl p 96%) | 0.0039, 0.0022, 0.0939 | 0.0013 | 0.0007 | 0.0319 | weak |
| 1.377 | 2 | V4 (Cl p 74% and Hg d 22%) | C1 (Cl p 96%) | 0.0286, 0.2372, 0.1588 | 0.0103 | 0.0857 | 0.0574 | allowed |
| 1.404 | 2 | V5 (Cl p 93%) | C1 (Cl p 96%) | 0.0260, 0.0725, 0.0094 | 0.0096 | 0.0267 | 0.0035 | weak |
| 1.461 | 2 | V6 (Cl p 90%) | C1 (Cl p 96%) | 0.0038, 0.0782, 0.0026 | 0.0015 | 0.0300 | 0.0010 | weak |
| 1.482 | 2 | V7 (Cl p 86% and Hg d 12%) | C1 (Cl p 96%) | 0.0003, 0.0221, 0.0000 | 0.0001 | 0.0086 | 0.0000 | weak |
| 1.609 | 2 | V8 (Cl p 95%) | C1 (Cl p 96%) | 0.0181, 0.0184, 0.0002 | 0.0077 | 0.0078 | 0.0001 | weak |
| 1.686 | 2 | V9 (Cl p 81% and Bi s 11%) | C1 (Cl p 96%) | 0.0035, 0.0362, 0.0053 | 0.0015 | 0.0160 | 0.0023 | weak |
| 1.724 | 2 | V10 (Cl p 84% and Bi s 11%) | C1 (Cl p 96%) | 0.0001, 0.0294, 0.0244 | 0.0000 | 0.0133 | 0.0110 | weak |
| 1.765 | 2 | V11 (Cl p 83%) | C1 (Cl p 96%) | 0.0055, 0.0050, 0.0666 | 0.0026 | 0.0023 | 0.0308 | weak |
| 2.740 | 2 | V1 (Cl p 100%) | C2 (Bi p 43%, Cl p 22%, Hg s 17% and Cl s 11%) | 0.0000, 0.0004, 0.0000 | 0.0000 | 0.0003 | 0.0000 | forbidden |

The lowest transition, at (0, 0, 0.5), goes from Cl p 100% to Cl p 97%. It is weak, with f = 0.004 along y. The lowest allowed one at the points listed lies 0.229 eV higher, at (0, 0, 0.5).

#### The spectrum

These are rows of VASP's imaginary part, every 0.1 eV and then every 0.5, on the 3×3×2 mesh, from just under the gap, before any shift.

```
  frequency dependent IMAGINARY DIELECTRIC FUNCTION (independent particle, no local field effects) density-density
     E(ev)      X         Y         Z
    0.700000    0.000006    0.000010    0.000002
    0.800000    0.000436    0.000803    0.000173
    0.900000    0.004612    0.009689    0.002387
    1.000000    0.008265    0.049998    0.014591
    1.100000    0.007503    0.590499    0.112319
    1.200000    0.024078    3.134729    0.557118
    1.300000    0.061015    3.410126    0.749512
    1.400000    0.090733    1.582768    0.458937
    1.500000    0.128919    1.080797    0.318829
    1.600000    0.112208    0.525696    0.244550
    1.700000    0.055320    0.267384    0.257410
    1.800000    0.031025    0.322679    0.432721
    1.900000    0.031459    0.389951    0.492173
    2.000000    0.031649    0.418334    0.419990
    2.100000    0.036876    0.409246    0.309927
    2.200000    0.040812    0.295968    0.241387
    2.300000    0.040331    0.212725    0.207884
    2.400000    0.037901    0.228420    0.212849
    2.500000    0.032059    0.193146    0.192550
    2.600000    0.025984    0.133436    0.130442
    2.700000    0.027199    0.127914    0.116217
    2.800000    0.029343    0.161703    0.140077
    2.900000    0.040319    0.162340    0.119674
    3.000000    0.088963    0.228106    0.112453
    3.100000    0.124808    0.280003    0.132783
    3.200000    0.198524    0.479318    0.227241
    3.300000    0.292902    0.879141    0.354592
    3.400000    0.611993    0.929754    0.421458
    3.500000    0.865927    0.977010    0.544155
    3.600000    0.776699    1.386470    0.668521
    3.700000    0.848024    2.047256    0.856760
    3.800000    1.308231    2.285122    1.128186
    3.900000    1.666666    1.923058    1.380566
    4.000000    1.904371    2.006279    1.550093
    4.100000    2.307260    2.444424    1.747281
    4.200000    2.543322    2.870028    2.149836
    4.300000    2.860890    3.419742    2.538612
    4.400000    3.178227    4.086742    2.879838
    4.500000    3.716862    4.385661    3.055939
    4.600000    4.210677    4.734285    3.113745
    4.700000    4.337093    5.226614    3.521965
    4.800000    4.950921    5.608826    4.082692
    4.900000    5.462492    6.166215    4.677407
    5.000000    5.959518    7.107676    5.340480
    5.100000    7.185655    7.822673    5.759694
    5.200000    8.413272    8.627607    5.877914
    5.300000    9.337125    8.907088    5.547155
    5.400000   10.988643    7.851034    5.354603
    5.500000   12.407648    6.922638    5.207495
    5.600000   10.998367    6.464825    5.418833
    5.700000    8.953041    6.077503    5.476783
    5.800000    8.649229    5.780098    5.132677
    5.900000    8.677303    5.391228    4.771822
    6.000000    7.892852    5.284253    4.795608
    6.100000    6.614558    4.991843    4.613537
    6.200000    6.002867    4.577037    4.201229
    6.300000    5.815424    4.159050    3.860045
    6.400000    5.631169    4.090518    3.886038
    6.500000    4.992271    3.874828    3.811908
    6.600000    4.149554    3.455671    3.412768
    6.700000    3.587190    2.924712    2.934475
    6.800000    3.451519    2.395497    2.654318
    6.900000    3.474059    2.164836    2.385018
    7.000000    3.179261    1.919333    2.278886
    7.100000    2.917738    1.792485    2.161646
    7.200000    2.817122    1.861180    1.951388
    7.300000    2.704431    1.781208    1.758270
    7.400000    2.500247    1.676589    1.772750
    7.500000    2.316787    1.661060    1.950944
    7.600000    2.223418    1.802799    2.153088
    7.700000    2.138616    1.874278    2.025451
    7.800000    2.165006    1.720140    1.878118
    7.900000    2.119578    1.579721    2.089575
    8.000000    1.955513    1.603488    2.470049
    8.100000    1.846380    1.777584    2.641570
    8.200000    2.124429    2.169216    2.630166
    8.300000    2.456547    3.526585    2.820181
    8.400000    2.888188    4.917317    2.874648
    8.500000    2.986986    4.005510    2.661194
    8.600000    2.072649    2.957039    2.112178
    8.700000    1.550579    2.283045    1.611297
    8.800000    1.294782    1.777104    1.379432
    8.900000    1.070470    1.296486    1.269201
    9.000000    0.939610    1.118006    1.329397
    9.100000    0.837557    1.093664    1.310636
    9.200000    0.837336    1.138365    1.232117
    9.300000    0.965878    1.237620    1.384560
    9.400000    1.085145    1.296320    1.504088
    9.500000    1.229480    1.357516    1.581987
    9.600000    1.510792    1.479790    1.736445
    9.700000    1.895726    1.607130    1.914057
    9.800000    1.971743    1.710622    2.132427
    9.900000    2.021475    1.831794    2.302093
   10.000000    2.128060    2.007993    2.281560
   10.100000    2.256623    2.147595    2.422108
   10.200000    2.406235    2.218942    2.556525
   10.300000    2.528521    2.387762    2.653071
   10.400000    2.647216    2.793732    2.979302
   10.500000    2.840900    3.133521    3.175816
   10.600000    3.011604    3.269903    3.222602
   10.700000    3.178936    3.489530    3.364203
   10.800000    3.296554    3.585020    3.523684
   10.900000    3.387886    3.653303    3.654456
   11.000000    3.479454    3.603038    3.680231
   11.500000    3.549225    3.842425    3.774249
   12.000000    3.347742    3.799209    3.632527
   12.500000    2.899788    3.677819    3.545489
   13.000000    2.702463    3.338439    2.993430
   13.500000    2.317816    2.871434    2.720363
   14.000000    2.161911    2.505802    2.448031
   14.500000    2.217120    2.055977    2.364204
   15.000000    1.816365    1.716317    1.916241
   15.500000    1.595706    1.465797    1.659757
   16.000000    1.538896    1.326059    1.499551
   16.500000    1.416154    1.142378    1.385515
   17.000000    1.235189    1.042142    1.268509
   17.500000    1.094489    0.998307    1.119182
   18.000000    0.946678    0.876752    1.026698
   18.500000    0.861333    0.797723    0.905797
   19.000000    0.791828    0.762431    0.870613
   19.500000    0.751603    0.652329    0.744697
   20.000000    0.610091    0.567068    0.652950
   20.500000    0.504717    0.545070    0.588012
   21.000000    0.452889    0.495886    0.540938
   21.500000    0.411242    0.457080    0.477768
   22.000000    0.371615    0.416810    0.439001
   22.500000    0.332236    0.384476    0.399033
   23.000000    0.315626    0.351037    0.374797
   23.500000    0.290044    0.313954    0.328259
```

Every transition under 30 eV was moved up by the 1.060 eV that brings the gap to HSE06's, with its dipole kept, and ε₁ was found again. That takes the mean static permittivity from 4.73 to 4.15, with principal values from 3.81 to 4.45.

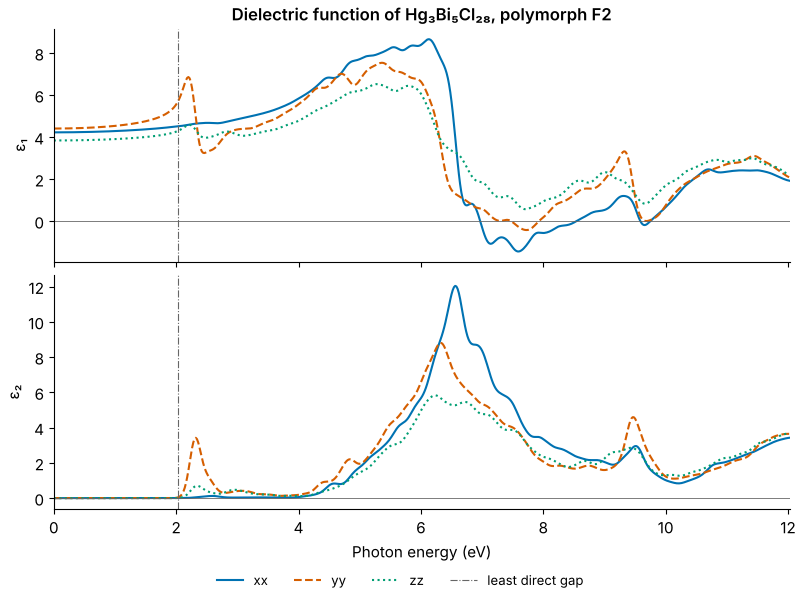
The real (top) and imaginary (bottom) diagonal parts of the dielectric tensor from independent transitions in r²SCAN+rVV10, moved up by 1.06 eV to HSE06's gap, smoothed by 0.05 eV.

The table gives the tensor that results, in the axes above, each value as a mean over 0.02 eV. The complex index is n + ik = √ε, the absorption coefficient is α = 4πk/λ, and the reflectance face on is |(√ε − 1)/(√ε + 1)|². In the table n, k and α are those of the mean of the tensor's diagonal, and R is the mean over its three principal polarisations.

| Energy (eV) | ε₁ xx | ε₁ yy | ε₁ zz | ε₁ xy | ε₁ xz | ε₁ yz | ε₂ xx | ε₂ yy | ε₂ zz | ε₂ xy | ε₂ xz | ε₂ yz | n | k | α (1/µm) | R (%) |
| --- | --- | --- | --- | --- | --- | --- | --- | --- | --- | --- | --- | --- | --- | --- | --- | --- |
| 0.0 | 4.22 | 4.40 | 3.84 | -0.07 | -0.03 | 0.12 | 0.00 | 0.00 | 0.00 | 0.00 | 0.00 | 0.00 | 2.038 | 0.000 | 0.00 | 11.7 |
| 0.5 | 4.24 | 4.43 | 3.85 | -0.07 | -0.03 | 0.12 | 0.00 | 0.00 | 0.00 | 0.00 | 0.00 | 0.00 | 2.043 | 0.000 | 0.00 | 11.7 |
| 1.0 | 4.28 | 4.53 | 3.90 | -0.07 | -0.03 | 0.15 | 0.00 | 0.00 | 0.00 | 0.00 | 0.00 | 0.00 | 2.059 | 0.000 | 0.00 | 12.0 |
| 1.1 | 4.30 | 4.56 | 3.92 | -0.07 | -0.03 | 0.15 | 0.00 | 0.00 | 0.00 | 0.00 | 0.00 | 0.00 | 2.063 | 0.000 | 0.00 | 12.0 |
| 1.2 | 4.31 | 4.60 | 3.93 | -0.07 | -0.03 | 0.16 | 0.00 | 0.00 | 0.00 | 0.00 | 0.00 | 0.00 | 2.069 | 0.000 | 0.00 | 12.1 |
| 1.3 | 4.33 | 4.64 | 3.95 | -0.07 | -0.03 | 0.17 | 0.00 | 0.00 | 0.00 | 0.00 | 0.00 | 0.00 | 2.075 | 0.000 | 0.00 | 12.2 |
| 1.4 | 4.35 | 4.69 | 3.98 | -0.08 | -0.03 | 0.19 | 0.00 | 0.00 | 0.00 | 0.00 | 0.00 | 0.00 | 2.082 | 0.000 | 0.00 | 12.3 |
| 1.5 | 4.37 | 4.75 | 4.00 | -0.08 | -0.04 | 0.20 | 0.00 | 0.00 | 0.00 | 0.00 | 0.00 | 0.00 | 2.091 | 0.000 | 0.00 | 12.4 |
| 1.6 | 4.39 | 4.82 | 4.03 | -0.08 | -0.04 | 0.23 | 0.00 | 0.00 | 0.00 | 0.00 | 0.00 | 0.00 | 2.101 | 0.000 | 0.00 | 12.6 |
| 1.7 | 4.41 | 4.92 | 4.07 | -0.08 | -0.04 | 0.25 | 0.00 | 0.00 | 0.00 | 0.00 | 0.00 | 0.00 | 2.113 | 0.000 | 0.00 | 12.7 |
| 1.8 | 4.44 | 5.04 | 4.11 | -0.09 | -0.04 | 0.29 | 0.00 | 0.00 | 0.00 | 0.00 | 0.00 | 0.00 | 2.128 | 0.000 | 0.00 | 13.0 |
| 1.9 | 4.47 | 5.22 | 4.17 | -0.09 | -0.05 | 0.35 | 0.00 | 0.00 | 0.00 | 0.00 | 0.00 | 0.00 | 2.149 | 0.000 | 0.00 | 13.3 |
| 2.0 | 4.50 | 5.51 | 4.25 | -0.10 | -0.05 | 0.45 | 0.00 | 0.00 | 0.00 | 0.00 | 0.00 | 0.00 | 2.180 | 0.000 | 0.00 | 13.7 |
| 2.1 | 4.53 | 6.12 | 4.39 | -0.14 | -0.06 | 0.68 | 0.01 | 0.12 | 0.03 | 0.00 | -0.01 | 0.02 | 2.239 | 0.012 | 0.25 | 14.5 |
| 2.2 | 4.58 | 7.21 | 4.62 | -0.19 | -0.08 | 1.10 | 0.01 | 1.36 | 0.24 | -0.06 | -0.03 | 0.49 | 2.342 | 0.114 | 2.55 | 15.9 |
| 2.3 | 4.63 | 5.56 | 4.45 | -0.11 | -0.05 | 0.49 | 0.04 | 3.94 | 0.73 | -0.17 | -0.10 | 1.43 | 2.238 | 0.350 | 8.17 | 16.4 |
| 2.4 | 4.66 | 3.08 | 3.99 | -0.01 | 0.05 | -0.39 | 0.07 | 2.51 | 0.65 | -0.13 | -0.08 | 0.98 | 1.996 | 0.269 | 6.55 | 13.5 |
| 2.5 | 4.68 | 3.33 | 3.96 | 0.02 | 0.06 | -0.39 | 0.11 | 1.35 | 0.38 | -0.07 | 0.00 | 0.57 | 2.003 | 0.153 | 3.87 | 12.0 |
| 2.6 | 4.66 | 3.37 | 4.03 | 0.02 | 0.01 | -0.37 | 0.13 | 0.84 | 0.29 | 0.01 | 0.06 | 0.36 | 2.008 | 0.105 | 2.76 | 11.5 |
| 2.7 | 4.65 | 3.69 | 4.14 | -0.05 | -0.06 | -0.24 | 0.09 | 0.37 | 0.23 | 0.01 | 0.03 | 0.18 | 2.040 | 0.056 | 1.54 | 11.7 |
| 2.8 | 4.71 | 4.09 | 4.28 | -0.04 | -0.04 | -0.06 | 0.04 | 0.27 | 0.32 | -0.02 | -0.01 | 0.22 | 2.089 | 0.050 | 1.42 | 12.5 |
| 2.9 | 4.78 | 4.29 | 4.23 | -0.04 | -0.02 | -0.08 | 0.03 | 0.35 | 0.47 | -0.01 | 0.01 | 0.35 | 2.107 | 0.068 | 2.00 | 12.8 |
| 3.0 | 4.84 | 4.37 | 4.11 | -0.05 | -0.04 | -0.16 | 0.03 | 0.40 | 0.47 | 0.01 | 0.02 | 0.37 | 2.108 | 0.072 | 2.19 | 12.8 |
| 3.1 | 4.91 | 4.40 | 4.05 | -0.07 | -0.05 | -0.25 | 0.03 | 0.42 | 0.37 | 0.00 | 0.01 | 0.33 | 2.111 | 0.065 | 2.05 | 12.8 |
| 3.2 | 4.98 | 4.40 | 4.09 | -0.06 | -0.04 | -0.28 | 0.04 | 0.38 | 0.27 | -0.01 | 0.00 | 0.25 | 2.119 | 0.054 | 1.76 | 12.9 |
| 3.3 | 5.04 | 4.47 | 4.16 | -0.06 | -0.05 | -0.27 | 0.04 | 0.25 | 0.23 | -0.01 | 0.02 | 0.19 | 2.136 | 0.041 | 1.36 | 13.1 |
| 3.4 | 5.11 | 4.64 | 4.24 | -0.07 | -0.06 | -0.23 | 0.04 | 0.22 | 0.21 | -0.02 | 0.01 | 0.17 | 2.160 | 0.036 | 1.24 | 13.5 |
| 3.5 | 5.19 | 4.73 | 4.30 | -0.07 | -0.06 | -0.24 | 0.04 | 0.22 | 0.21 | -0.04 | -0.02 | 0.17 | 2.177 | 0.035 | 1.25 | 13.7 |
| 3.6 | 5.29 | 4.83 | 4.34 | -0.05 | -0.05 | -0.25 | 0.03 | 0.17 | 0.17 | -0.03 | -0.02 | 0.13 | 2.196 | 0.028 | 1.03 | 14.0 |
| 3.7 | 5.40 | 5.00 | 4.44 | -0.05 | -0.05 | -0.22 | 0.03 | 0.12 | 0.12 | -0.03 | -0.02 | 0.10 | 2.224 | 0.020 | 0.74 | 14.4 |
| 3.8 | 5.52 | 5.19 | 4.57 | -0.04 | -0.04 | -0.19 | 0.03 | 0.14 | 0.13 | -0.04 | -0.03 | 0.12 | 2.256 | 0.022 | 0.86 | 14.9 |
| 3.9 | 5.66 | 5.34 | 4.65 | -0.02 | -0.03 | -0.21 | 0.03 | 0.16 | 0.13 | -0.04 | -0.03 | 0.12 | 2.284 | 0.024 | 0.94 | 15.3 |
| 4.0 | 5.83 | 5.56 | 4.77 | 0.00 | -0.02 | -0.21 | 0.05 | 0.18 | 0.11 | -0.02 | -0.03 | 0.11 | 2.321 | 0.025 | 1.01 | 15.8 |
| 4.1 | 6.00 | 5.78 | 4.93 | -0.01 | -0.02 | -0.19 | 0.11 | 0.25 | 0.12 | 0.00 | -0.01 | 0.11 | 2.360 | 0.034 | 1.40 | 16.3 |
| 4.2 | 6.20 | 6.07 | 5.12 | -0.02 | -0.02 | -0.17 | 0.15 | 0.32 | 0.16 | -0.03 | -0.01 | 0.12 | 2.408 | 0.043 | 1.85 | 17.0 |
| 4.3 | 6.42 | 6.37 | 5.29 | 0.03 | -0.02 | -0.18 | 0.23 | 0.66 | 0.29 | -0.05 | -0.03 | 0.20 | 2.456 | 0.080 | 3.47 | 17.8 |
| 4.4 | 6.73 | 6.32 | 5.39 | 0.11 | 0.04 | -0.29 | 0.38 | 0.95 | 0.38 | -0.03 | -0.02 | 0.26 | 2.482 | 0.115 | 5.13 | 18.2 |
| 4.5 | 6.86 | 6.42 | 5.55 | 0.15 | 0.05 | -0.44 | 0.76 | 0.92 | 0.47 | 0.08 | 0.09 | 0.18 | 2.509 | 0.143 | 6.51 | 18.6 |
| 4.6 | 6.78 | 6.81 | 5.71 | 0.14 | -0.05 | -0.47 | 0.85 | 1.09 | 0.59 | 0.13 | 0.11 | 0.06 | 2.541 | 0.165 | 7.71 | 19.1 |
| 4.7 | 7.02 | 7.08 | 5.89 | 0.18 | -0.06 | -0.50 | 0.76 | 1.65 | 0.73 | 0.22 | 0.06 | -0.02 | 2.590 | 0.203 | 9.65 | 19.8 |
| 4.8 | 7.48 | 6.81 | 6.07 | 0.11 | -0.03 | -0.47 | 1.01 | 2.24 | 0.96 | 0.40 | 0.09 | -0.16 | 2.619 | 0.267 | 13.00 | 20.5 |
| 4.9 | 7.64 | 6.38 | 6.17 | -0.06 | -0.10 | -0.39 | 1.49 | 2.14 | 1.25 | 0.45 | 0.17 | -0.19 | 2.613 | 0.311 | 15.44 | 20.5 |
| 5.0 | 7.69 | 6.69 | 6.19 | -0.14 | -0.19 | -0.42 | 1.74 | 1.87 | 1.45 | 0.43 | 0.14 | -0.24 | 2.639 | 0.320 | 16.20 | 20.8 |
| 5.1 | 7.86 | 7.14 | 6.29 | -0.21 | -0.25 | -0.36 | 2.07 | 2.17 | 1.62 | 0.47 | 0.08 | -0.38 | 2.689 | 0.363 | 18.79 | 21.7 |
| 5.2 | 7.86 | 7.34 | 6.48 | -0.36 | -0.24 | -0.22 | 2.43 | 2.63 | 1.88 | 0.48 | 0.04 | -0.47 | 2.722 | 0.425 | 22.40 | 22.4 |
| 5.3 | 7.95 | 7.49 | 6.53 | -0.43 | -0.29 | -0.07 | 2.66 | 3.05 | 2.33 | 0.43 | 0.05 | -0.43 | 2.750 | 0.487 | 26.18 | 23.1 |
| 5.4 | 8.06 | 7.56 | 6.45 | -0.58 | -0.40 | -0.04 | 2.98 | 3.71 | 2.68 | 0.47 | -0.05 | -0.40 | 2.770 | 0.563 | 30.84 | 23.8 |
| 5.5 | 8.25 | 7.26 | 6.27 | -0.79 | -0.33 | 0.05 | 3.34 | 4.26 | 2.99 | 0.31 | -0.22 | -0.43 | 2.769 | 0.637 | 35.52 | 24.2 |
| 5.6 | 8.28 | 7.10 | 6.15 | -0.80 | -0.24 | 0.22 | 3.96 | 4.47 | 3.05 | 0.12 | -0.19 | -0.37 | 2.767 | 0.692 | 39.27 | 24.5 |
| 5.7 | 8.06 | 7.08 | 6.36 | -0.86 | -0.29 | 0.20 | 4.26 | 4.93 | 3.23 | 0.07 | -0.26 | -0.21 | 2.779 | 0.745 | 43.02 | 25.0 |
| 5.8 | 8.32 | 6.87 | 6.46 | -0.98 | -0.18 | 0.20 | 4.53 | 5.40 | 3.76 | -0.22 | -0.41 | -0.22 | 2.807 | 0.813 | 47.77 | 25.9 |
| 5.9 | 8.35 | 6.77 | 6.36 | -0.67 | 0.09 | 0.20 | 5.22 | 5.77 | 4.30 | -0.46 | -0.40 | -0.24 | 2.824 | 0.903 | 53.97 | 26.8 |
| 6.0 | 8.33 | 6.71 | 6.12 | -0.49 | 0.23 | 0.46 | 5.62 | 6.56 | 4.99 | -0.29 | -0.08 | -0.26 | 2.841 | 1.008 | 61.27 | 28.0 |
| 6.1 | 8.70 | 6.10 | 5.50 | -0.58 | 0.02 | 0.51 | 6.36 | 7.41 | 5.52 | -0.12 | 0.21 | 0.11 | 2.837 | 1.133 | 70.05 | 29.2 |
| 6.2 | 8.55 | 5.39 | 4.78 | -0.88 | -0.37 | 0.34 | 7.75 | 8.09 | 5.86 | -0.19 | 0.22 | 0.17 | 2.810 | 1.287 | 80.88 | 30.6 |
| 6.3 | 7.84 | 4.09 | 3.94 | -0.92 | -0.59 | 0.38 | 8.78 | 8.93 | 5.76 | -0.53 | -0.08 | 0.28 | 2.714 | 1.442 | 92.05 | 31.6 |
| 6.4 | 7.34 | 2.20 | 3.56 | -0.87 | -0.60 | 0.20 | 9.84 | 8.53 | 5.44 | -0.68 | -0.31 | 0.46 | 2.590 | 1.532 | 99.38 | 32.1 |
| 6.5 | 5.95 | 1.41 | 3.33 | -0.79 | -0.66 | 0.00 | 11.72 | 7.41 | 5.26 | -0.94 | -0.64 | 0.40 | 2.494 | 1.630 | 107.40 | 32.5 |
| 6.6 | 2.63 | 1.23 | 3.24 | -0.55 | -0.29 | -0.04 | 12.24 | 6.72 | 5.28 | -1.17 | -1.08 | 0.36 | 2.323 | 1.740 | 116.37 | 32.9 |
| 6.7 | 0.59 | 1.04 | 2.86 | -0.17 | 0.24 | -0.11 | 10.00 | 6.30 | 5.49 | -1.16 | -0.99 | 0.34 | 2.111 | 1.720 | 116.81 | 32.5 |
| 6.8 | 0.88 | 0.86 | 2.26 | -0.07 | 0.38 | -0.16 | 8.68 | 5.99 | 5.38 | -0.95 | -0.70 | 0.32 | 2.019 | 1.656 | 114.14 | 31.4 |
| 6.9 | 0.69 | 0.61 | 1.88 | -0.11 | 0.43 | -0.25 | 8.74 | 5.60 | 4.97 | -0.99 | -0.71 | 0.31 | 1.947 | 1.653 | 115.60 | 31.1 |
| 7.0 | -0.33 | 0.62 | 1.88 | 0.08 | 0.77 | -0.36 | 8.47 | 5.32 | 4.72 | -1.15 | -0.53 | 0.19 | 1.862 | 1.656 | 117.52 | 31.1 |
| 7.1 | -1.14 | 0.35 | 1.59 | 0.42 | 0.72 | -0.30 | 7.36 | 5.20 | 4.78 | -1.01 | -0.06 | 0.00 | 1.740 | 1.661 | 119.53 | 31.8 |
| 7.2 | -1.00 | 0.08 | 1.21 | 0.43 | 0.42 | -0.15 | 6.25 | 4.83 | 4.45 | -0.71 | -0.02 | 0.07 | 1.624 | 1.594 | 116.31 | 30.8 |
| 7.3 | -0.73 | -0.02 | 1.09 | 0.31 | 0.49 | -0.28 | 5.93 | 4.38 | 4.03 | -0.67 | -0.07 | 0.10 | 1.565 | 1.528 | 113.04 | 29.5 |
| 7.4 | -0.85 | 0.09 | 1.23 | 0.30 | 0.42 | -0.25 | 5.77 | 4.10 | 3.83 | -0.74 | 0.18 | -0.07 | 1.538 | 1.485 | 111.40 | 28.5 |
| 7.5 | -1.28 | -0.04 | 1.08 | 0.42 | 0.13 | -0.08 | 5.44 | 4.04 | 3.90 | -0.77 | 0.18 | -0.05 | 1.480 | 1.507 | 114.53 | 29.3 |
| 7.6 | -1.51 | -0.30 | 0.71 | 0.50 | 0.01 | -0.04 | 4.60 | 3.73 | 3.70 | -0.75 | -0.05 | 0.10 | 1.353 | 1.482 | 114.16 | 29.7 |
| 7.7 | -1.26 | -0.44 | 0.52 | 0.68 | 0.12 | -0.15 | 3.91 | 3.25 | 3.20 | -0.78 | -0.21 | 0.20 | 1.242 | 1.391 | 108.53 | 28.1 |
| 7.8 | -0.83 | -0.39 | 0.65 | 0.94 | 0.25 | -0.24 | 3.46 | 2.70 | 2.81 | -0.58 | -0.24 | 0.16 | 1.184 | 1.263 | 99.84 | 25.3 |
| 7.9 | -0.49 | -0.07 | 0.75 | 0.96 | 0.38 | -0.27 | 3.50 | 2.27 | 2.53 | -0.21 | -0.17 | 0.14 | 1.189 | 1.164 | 93.17 | 23.0 |
| 8.0 | -0.60 | 0.17 | 0.95 | 0.71 | 0.41 | -0.34 | 3.35 | 2.08 | 2.33 | -0.03 | -0.08 | 0.13 | 1.177 | 1.100 | 89.16 | 21.5 |
| 8.1 | -0.51 | 0.46 | 1.06 | 0.63 | 0.43 | -0.41 | 3.08 | 1.83 | 2.25 | -0.07 | 0.00 | 0.04 | 1.172 | 1.018 | 83.60 | 19.5 |
| 8.2 | -0.32 | 0.80 | 1.11 | 0.61 | 0.39 | -0.37 | 2.84 | 1.82 | 2.08 | 0.00 | 0.08 | -0.06 | 1.192 | 0.942 | 78.31 | 17.7 |
| 8.3 | -0.21 | 0.90 | 1.26 | 0.50 | 0.38 | -0.33 | 2.81 | 1.85 | 1.87 | 0.04 | 0.12 | -0.04 | 1.208 | 0.901 | 75.83 | 16.4 |
| 8.4 | -0.19 | 1.03 | 1.57 | 0.49 | 0.30 | -0.36 | 2.62 | 1.73 | 1.73 | -0.01 | 0.23 | -0.06 | 1.221 | 0.831 | 70.77 | 15.1 |
| 8.5 | -0.08 | 1.24 | 1.85 | 0.51 | 0.16 | -0.38 | 2.40 | 1.65 | 1.83 | 0.05 | 0.15 | -0.08 | 1.266 | 0.775 | 66.77 | 14.3 |
| 8.6 | 0.10 | 1.49 | 1.97 | 0.41 | 0.23 | -0.41 | 2.29 | 1.71 | 2.05 | 0.16 | 0.04 | -0.17 | 1.328 | 0.759 | 66.19 | 13.7 |
| 8.7 | 0.24 | 1.56 | 1.83 | 0.26 | 0.35 | -0.30 | 2.17 | 1.85 | 2.14 | 0.05 | 0.09 | -0.20 | 1.340 | 0.765 | 67.49 | 13.4 |
| 8.8 | 0.43 | 1.53 | 1.85 | 0.33 | 0.39 | -0.33 | 2.15 | 1.83 | 1.94 | -0.06 | 0.22 | -0.13 | 1.345 | 0.734 | 65.51 | 12.5 |
| 8.9 | 0.48 | 1.65 | 2.17 | 0.40 | 0.30 | -0.40 | 2.16 | 1.64 | 1.92 | -0.08 | 0.37 | -0.13 | 1.381 | 0.691 | 62.34 | 11.8 |
| 9.0 | 0.51 | 1.96 | 2.37 | 0.48 | 0.15 | -0.53 | 2.05 | 1.57 | 2.25 | -0.04 | 0.41 | -0.19 | 1.441 | 0.679 | 61.93 | 12.0 |
| 9.1 | 0.68 | 2.34 | 2.22 | 0.54 | -0.03 | -0.58 | 1.90 | 1.67 | 2.58 | -0.06 | 0.40 | -0.44 | 1.489 | 0.688 | 63.46 | 11.9 |
| 9.2 | 1.06 | 2.76 | 1.98 | 0.79 | -0.13 | -0.42 | 1.90 | 1.88 | 2.62 | 0.05 | 0.15 | -0.56 | 1.551 | 0.688 | 64.15 | 12.1 |
| 9.3 | 1.22 | 3.39 | 1.94 | 0.87 | 0.07 | -0.47 | 2.28 | 2.55 | 2.70 | 0.48 | 0.01 | -0.59 | 1.660 | 0.756 | 71.28 | 14.0 |
| 9.4 | 1.16 | 3.10 | 1.68 | 0.52 | 0.27 | -0.42 | 2.60 | 4.31 | 2.87 | 0.90 | 0.08 | -1.07 | 1.703 | 0.957 | 91.22 | 16.9 |
| 9.5 | 0.70 | 0.99 | 1.26 | -0.07 | 0.33 | 0.32 | 3.07 | 4.71 | 2.82 | 0.85 | 0.41 | -1.15 | 1.526 | 1.158 | 111.50 | 19.9 |
| 9.6 | -0.21 | 0.06 | 0.86 | -0.29 | -0.02 | 0.56 | 2.65 | 3.54 | 2.48 | 0.43 | 0.57 | -0.71 | 1.252 | 1.153 | 112.20 | 21.2 |
| 9.7 | -0.16 | -0.02 | 0.81 | -0.19 | -0.23 | 0.58 | 1.79 | 2.65 | 1.88 | 0.20 | 0.37 | -0.43 | 1.079 | 0.976 | 95.97 | 18.7 |
| 9.8 | 0.14 | 0.11 | 1.10 | -0.12 | -0.24 | 0.53 | 1.44 | 2.08 | 1.49 | 0.10 | 0.21 | -0.24 | 1.045 | 0.800 | 79.46 | 14.9 |
| 9.9 | 0.38 | 0.31 | 1.41 | -0.03 | -0.20 | 0.47 | 1.20 | 1.55 | 1.32 | 0.05 | 0.08 | -0.07 | 1.055 | 0.643 | 64.51 | 11.3 |
| 10.0 | 0.66 | 0.75 | 1.71 | 0.04 | -0.08 | 0.31 | 1.00 | 1.19 | 1.29 | 0.07 | 0.04 | 0.05 | 1.141 | 0.509 | 51.60 | 7.0 |
| 10.1 | 0.95 | 1.16 | 1.87 | 0.02 | -0.03 | 0.16 | 0.90 | 1.10 | 1.34 | 0.10 | 0.11 | 0.03 | 1.237 | 0.449 | 46.00 | 5.3 |
| 10.2 | 1.28 | 1.49 | 2.01 | 0.02 | -0.09 | 0.08 | 0.81 | 1.11 | 1.26 | 0.06 | 0.14 | -0.05 | 1.324 | 0.401 | 41.47 | 4.9 |
| 10.3 | 1.63 | 1.75 | 2.31 | 0.05 | -0.09 | 0.11 | 0.89 | 1.18 | 1.28 | 0.06 | 0.10 | -0.12 | 1.430 | 0.389 | 40.62 | 5.6 |
| 10.4 | 1.87 | 1.92 | 2.47 | 0.07 | -0.11 | 0.14 | 1.02 | 1.27 | 1.45 | 0.06 | 0.10 | -0.07 | 1.503 | 0.414 | 43.65 | 6.6 |
| 10.5 | 2.09 | 2.08 | 2.57 | 0.09 | -0.10 | 0.08 | 1.14 | 1.32 | 1.53 | 0.10 | 0.05 | -0.06 | 1.559 | 0.427 | 45.39 | 7.3 |
| 10.6 | 2.34 | 2.25 | 2.72 | 0.04 | -0.06 | 0.09 | 1.31 | 1.40 | 1.63 | 0.13 | 0.05 | -0.13 | 1.624 | 0.447 | 47.97 | 8.3 |
| 10.7 | 2.51 | 2.40 | 2.84 | 0.01 | -0.05 | 0.15 | 1.68 | 1.53 | 1.81 | 0.10 | 0.08 | -0.09 | 1.682 | 0.497 | 53.93 | 9.6 |
| 10.8 | 2.36 | 2.49 | 2.92 | 0.00 | -0.05 | 0.10 | 1.95 | 1.65 | 1.99 | 0.07 | 0.10 | -0.02 | 1.700 | 0.548 | 60.02 | 10.4 |
| 10.9 | 2.30 | 2.60 | 2.90 | 0.01 | -0.10 | 0.03 | 1.98 | 1.75 | 2.23 | 0.07 | 0.13 | -0.06 | 1.714 | 0.579 | 64.02 | 11.0 |
| 11.0 | 2.36 | 2.72 | 2.79 | -0.02 | -0.14 | 0.04 | 2.06 | 1.90 | 2.29 | 0.05 | 0.12 | -0.12 | 1.727 | 0.603 | 67.21 | 11.5 |
| 11.1 | 2.39 | 2.77 | 2.87 | 0.00 | -0.19 | 0.09 | 2.19 | 2.08 | 2.31 | -0.02 | 0.07 | -0.14 | 1.751 | 0.626 | 70.42 | 12.1 |
| 11.2 | 2.42 | 2.78 | 2.91 | 0.08 | -0.16 | 0.10 | 2.31 | 2.19 | 2.50 | -0.04 | 0.04 | -0.12 | 1.771 | 0.659 | 74.75 | 12.7 |
| 11.3 | 2.41 | 2.90 | 2.89 | 0.15 | -0.22 | 0.12 | 2.46 | 2.26 | 2.58 | 0.03 | 0.03 | -0.10 | 1.788 | 0.680 | 77.88 | 13.3 |
| 11.4 | 2.40 | 3.11 | 3.02 | 0.10 | -0.24 | 0.09 | 2.56 | 2.52 | 2.76 | 0.11 | -0.09 | -0.08 | 1.831 | 0.714 | 82.50 | 14.2 |
| 11.5 | 2.43 | 3.08 | 2.93 | 0.06 | -0.13 | 0.09 | 2.73 | 2.96 | 3.10 | 0.11 | -0.16 | -0.13 | 1.854 | 0.790 | 92.05 | 15.4 |
| 11.6 | 2.37 | 2.84 | 2.72 | 0.04 | -0.06 | 0.16 | 2.91 | 3.20 | 3.20 | 0.11 | -0.12 | -0.13 | 1.833 | 0.846 | 99.47 | 16.1 |
| 11.7 | 2.30 | 2.73 | 2.66 | 0.04 | -0.05 | 0.19 | 3.08 | 3.36 | 3.27 | 0.13 | -0.07 | -0.07 | 1.829 | 0.885 | 104.92 | 16.8 |
| 11.8 | 2.17 | 2.50 | 2.58 | -0.05 | -0.11 | 0.18 | 3.24 | 3.54 | 3.43 | 0.13 | -0.07 | 0.00 | 1.816 | 0.937 | 112.05 | 17.5 |
| 11.9 | 2.04 | 2.31 | 2.43 | -0.06 | -0.12 | 0.09 | 3.34 | 3.61 | 3.60 | 0.02 | -0.17 | 0.04 | 1.794 | 0.980 | 118.23 | 18.2 |
| 12.0 | 1.92 | 2.08 | 2.19 | 0.01 | -0.01 | 0.04 | 3.42 | 3.65 | 3.66 | 0.03 | -0.23 | -0.05 | 1.761 | 1.017 | 123.64 | 18.6 |
| 12.5 | 1.02 | 1.61 | 1.61 | -0.04 | 0.21 | 0.08 | 3.50 | 3.81 | 3.76 | -0.08 | 0.06 | -0.05 | 1.638 | 1.127 | 142.76 | 20.5 |
| 13.0 | 0.50 | 0.97 | 1.11 | 0.04 | -0.02 | 0.08 | 3.38 | 3.79 | 3.58 | 0.07 | 0.01 | -0.05 | 1.507 | 1.188 | 156.60 | 21.8 |
| 13.5 | 0.21 | 0.34 | 0.49 | 0.05 | 0.11 | 0.12 | 2.96 | 3.75 | 3.60 | 0.22 | 0.01 | -0.10 | 1.378 | 1.246 | 170.47 | 23.6 |
| 14.0 | 0.00 | -0.05 | 0.03 | -0.03 | 0.03 | 0.13 | 2.73 | 3.37 | 3.03 | 0.14 | 0.08 | 0.03 | 1.232 | 1.235 | 175.28 | 24.3 |
| 14.5 | -0.09 | -0.32 | -0.11 | -0.05 | -0.02 | 0.16 | 2.36 | 2.89 | 2.77 | 0.12 | 0.09 | 0.01 | 1.119 | 1.194 | 175.50 | 24.3 |
| 15.0 | -0.04 | -0.90 | -0.29 | -0.17 | 0.04 | 0.14 | 2.18 | 2.71 | 2.48 | 0.06 | 0.04 | 0.02 | 1.021 | 1.204 | 183.09 | 26.1 |
| 15.5 | -0.21 | -0.89 | -0.49 | -0.02 | -0.13 | 0.04 | 2.20 | 2.13 | 2.39 | -0.04 | 0.05 | 0.08 | 0.942 | 1.190 | 186.90 | 27.6 |
| 16.0 | -0.47 | -0.63 | -0.52 | 0.03 | -0.03 | 0.02 | 1.89 | 1.74 | 1.95 | -0.02 | -0.01 | 0.09 | 0.835 | 1.112 | 180.30 | 27.5 |
| 16.5 | -0.36 | -0.55 | -0.41 | -0.03 | -0.02 | 0.01 | 1.63 | 1.46 | 1.68 | 0.02 | -0.02 | 0.05 | 0.777 | 1.022 | 170.96 | 26.2 |
| 17.0 | -0.28 | -0.54 | -0.36 | -0.02 | -0.01 | 0.02 | 1.53 | 1.36 | 1.52 | -0.02 | 0.01 | 0.08 | 0.751 | 0.979 | 168.70 | 25.6 |
| 17.5 | -0.32 | -0.42 | -0.34 | 0.00 | -0.03 | 0.03 | 1.42 | 1.15 | 1.40 | -0.02 | -0.01 | 0.04 | 0.712 | 0.931 | 165.21 | 25.2 |
| 18.0 | -0.36 | -0.33 | -0.30 | -0.03 | -0.03 | 0.01 | 1.25 | 1.06 | 1.27 | -0.02 | -0.02 | 0.06 | 0.675 | 0.885 | 161.48 | 24.9 |
| 18.5 | -0.29 | -0.24 | -0.30 | 0.00 | 0.00 | 0.00 | 1.09 | 1.00 | 1.15 | -0.03 | -0.05 | 0.09 | 0.647 | 0.835 | 156.57 | 24.2 |
| 19.0 | -0.29 | -0.22 | -0.21 | 0.02 | -0.01 | -0.01 | 0.95 | 0.89 | 1.03 | -0.04 | -0.02 | 0.06 | 0.610 | 0.784 | 150.92 | 24.0 |
| 19.5 | -0.24 | -0.17 | -0.20 | 0.02 | 0.02 | -0.02 | 0.88 | 0.81 | 0.91 | -0.01 | -0.02 | 0.04 | 0.585 | 0.739 | 146.06 | 23.5 |
| 20.0 | -0.15 | -0.13 | -0.16 | 0.02 | 0.01 | -0.01 | 0.79 | 0.77 | 0.89 | -0.02 | -0.02 | 0.02 | 0.585 | 0.699 | 141.76 | 22.0 |
| 20.5 | -0.20 | -0.13 | -0.15 | 0.00 | 0.01 | -0.02 | 0.78 | 0.67 | 0.77 | -0.04 | -0.02 | 0.03 | 0.545 | 0.678 | 140.86 | 23.4 |
| 21.0 | -0.19 | -0.08 | -0.11 | 0.03 | 0.01 | -0.02 | 0.64 | 0.59 | 0.68 | -0.02 | -0.01 | 0.03 | 0.510 | 0.622 | 132.38 | 23.5 |
| 21.5 | -0.13 | 0.00 | -0.05 | 0.03 | 0.01 | -0.02 | 0.53 | 0.56 | 0.60 | 0.00 | 0.00 | 0.02 | 0.501 | 0.559 | 121.75 | 22.0 |
| 22.0 | -0.03 | 0.04 | 0.02 | 0.03 | 0.00 | -0.03 | 0.46 | 0.50 | 0.54 | 0.01 | -0.01 | 0.01 | 0.505 | 0.495 | 110.47 | 19.7 |
| 22.5 | 0.03 | 0.09 | 0.04 | 0.03 | 0.01 | -0.02 | 0.41 | 0.46 | 0.49 | 0.02 | 0.00 | 0.00 | 0.505 | 0.448 | 102.19 | 18.2 |
| 23.0 | 0.08 | 0.12 | 0.08 | 0.00 | 0.01 | -0.02 | 0.38 | 0.42 | 0.45 | 0.03 | 0.00 | 0.00 | 0.507 | 0.408 | 95.22 | 16.9 |
| 23.5 | 0.13 | 0.15 | 0.13 | 0.01 | 0.00 | -0.02 | 0.33 | 0.39 | 0.40 | 0.02 | 0.00 | 0.00 | 0.518 | 0.362 | 86.13 | 15.0 |
| 24.0 | 0.18 | 0.17 | 0.16 | 0.02 | 0.01 | -0.01 | 0.32 | 0.36 | 0.38 | 0.02 | 0.00 | -0.01 | 0.531 | 0.333 | 81.01 | 13.5 |
| 24.5 | 0.21 | 0.19 | 0.19 | 0.00 | 0.01 | 0.00 | 0.29 | 0.32 | 0.33 | 0.03 | 0.00 | 0.00 | 0.535 | 0.295 | 73.21 | 12.4 |
| 25.0 | 0.25 | 0.24 | 0.23 | 0.00 | 0.01 | -0.01 | 0.27 | 0.28 | 0.31 | 0.02 | 0.01 | 0.00 | 0.557 | 0.260 | 65.90 | 10.6 |

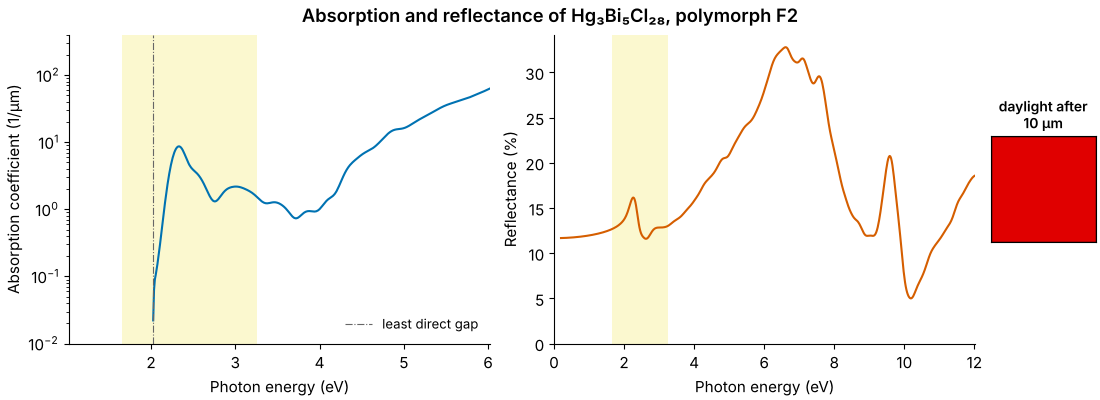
The absorption coefficient of the mean permittivity (left), and the reflectance face on as a mean over polarisations, smoothed by 0.05 eV (middle), moved up by 1.06 eV to HSE06's gap. Yellow marks the visible range. The square is the colour of daylight after 10 µm of the crystal, with no loss to reflection.

Daylight that has passed 10 µm of the crystal has the CIELAB coordinates L* 43, a* 83, b* 74, which is red. With no shift it has L* 0, a* 1, b* -3, which is black. Daylight and the eye are the CIE's standards, D65 and the observer of 1931.

These are the most prominent peaks of the mean ε₂ between bands below 12 eV, after smoothing by 0.1 eV. The shares are those of the transitions within 0.25 eV of each, by the shells on which they start and end.

| Energy (eV) | ε₂ | Largest shares |
| --- | --- | --- |
| 2.34 | 1.09 | Cl p → Cl p 90% |
| 6.48 | 8.00 | Cl p → Bi p 48% and Cl p → Cl p 25% |
| 9.48 | 3.18 | Cl p → Cl p 31%, Cl p → Hg p 24% and Hg d → Cl p 10% |

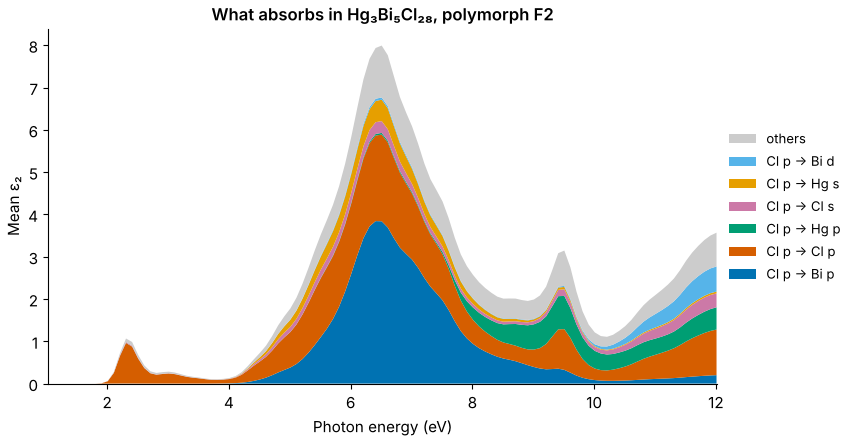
The mean ε₂, moved up by 1.06 eV to HSE06's gap, smoothed by 0.1 eV and split by the shells on which its transitions start and end. The shares are those at the coarser mesh's points, by the states' weights in the atoms' spheres.

#### Energy loss and films

A fast electron loses energy in proportion to −Im(1/ε), which peaks at a plasmon, where ε₁ passes through zero. A peak at which ε₁ stays far from zero comes from transitions between bands, and the main plasmon can lie above the range shown. Local fields, which are left out, move such peaks, and transitions above 30 eV count here only by their static part. The curve is highest near the end of its range, and isn't reliable there, since local fields can damp such a rise strongly and the calculated bands are running out.

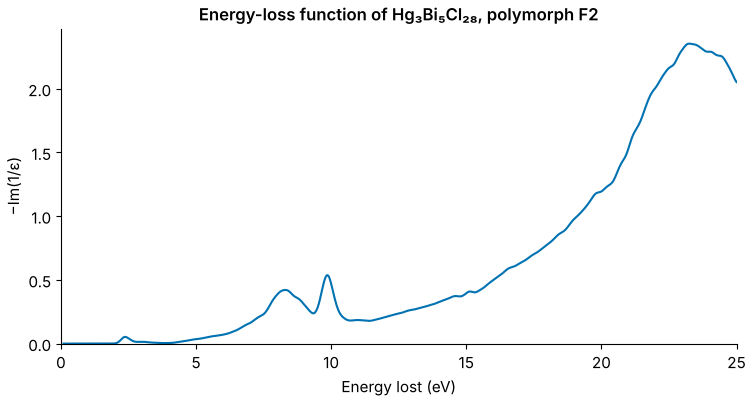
The loss function of the mean permittivity, as fast electrons would see it at small angles, moved up by 1.06 eV to HSE06's gap, smoothed by 0.1 eV.

| Peak (eV) | −Im(1/ε) | ε₁ there | ε₂ there |
| --- | --- | --- | --- |
| 9.86 | 0.54 | 0.59 | 1.48 |
| 23.24 | 2.35 | 0.11 | 0.39 |

A free-standing film of thickness d passes the share |(1 − r²) e^(iδ) / (1 − r² e^(2iδ))|² of the light, with r = (√ε − 1)/(√ε + 1) and δ = 2π √ε d/λ. The table gives it in %, for the mean permittivity.

| Wavelength (nm) | 50 nm | 200 nm | 1000 nm |
| --- | --- | --- | --- |
| 193 | 0.4 | 0.0 | 0.0 |
| 248 | 33.0 | 2.5 | 0.0 |
| 355 | 58.0 | 47.5 | 20.9 |
| 405 | 55.3 | 57.2 | 8.8 |
| 486 | 56.1 | 38.2 | 2.7 |
| 589 | 58.0 | 53.1 | 46.5 |
| 656 | 65.9 | 67.5 | 59.1 |
| 1064 | 82.9 | 79.3 | 92.8 |
| 1550 | 90.9 | 62.3 | 67.1 |
| 2500 | 96.3 | 69.4 | 66.6 |

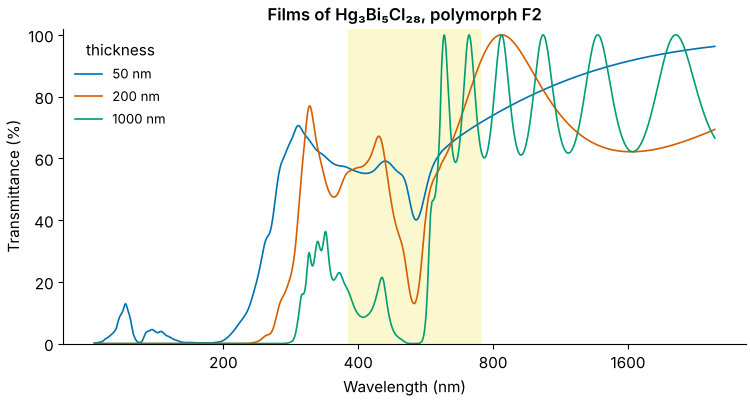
The transmittance of free-standing films of fine grains, with their interference fringes, moved up by 1.06 eV to HSE06's gap. Yellow marks the visible range.

#### Refractive index

Under the gap the principal indices are the roots of the tensor's eigenvalues, and the birefringence is the greatest less the least. The lattice's part, which lowers the index in the infrared, is left out.

| Wavelength (nm) | Least | Middle | Greatest | Mean | Birefringence |
| --- | --- | --- | --- | --- | --- |
| 656 | 2.014 | 2.111 | 2.306 | 2.144 | 0.292 |
| 1064 | 1.972 | 2.071 | 2.154 | 2.066 | 0.182 |
| 1550 | 1.962 | 2.059 | 2.129 | 2.050 | 0.167 |
| 2500 | 1.956 | 2.053 | 2.117 | 2.042 | 0.161 |
| 5000 | 1.953 | 2.050 | 2.112 | 2.038 | 0.158 |

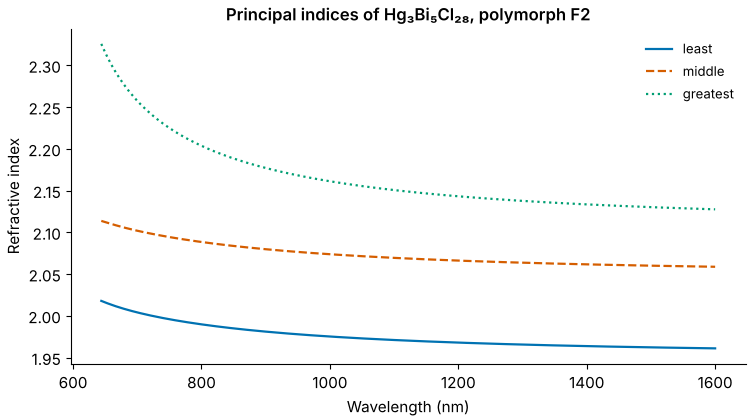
The three principal refractive indices where the crystal doesn't absorb by direct transitions, moved up by 1.06 eV to HSE06's gap. The lattice's part is left out.

Up to 1.52 eV the mean permittivity fits Sellmeier's form n² = 3.3802 + 0.7748 λ²/(λ² − 0.14919), with λ in µm, and misses by 2.5e-04 as a root mean square. From it come the group index, n − λ dn/dλ, and the dispersion of the group velocity, λ³/(2πc²) d²n/dλ². The lattice's part, which turns the dispersion negative in the infrared, is left out.

| Wavelength (nm) | Index | Group index | Dispersion (fs²/mm) |
| --- | --- | --- | --- |
| 1064 | 2.067 | 2.133 | 441 |
| 1550 | 2.051 | 2.078 | 238 |
| 2500 | 2.043 | 2.053 | 130 |

#### As a solar absorber

A film of thickness d with a mirror behind it absorbs the share 1 − exp(−2αd) of each energy in the standard spectrum AM1.5G (ASTM G173, 1000 W/m²), which gives its short-circuit current J. Its dark current is taken as the emission of a perfect absorber with its gap of 2.0190 eV, without spin–orbit coupling, at 300 K: J₀ = 2πq (kT)³ (x² + 2x + 2) exp(−x)/(h³c²) = 2.07e-28 mA/cm², with q the electron's charge and x the gap over kT. So a weak edge lowers the current, and isn't allowed to raise the open-circuit voltage, V = kT ln(J/J₀ + 1)/q. The efficiency is the greatest power on the diode's curve, J × V × the fill factor, over the sunlight's. All the sunlight above the gap would give 14.2 mA/cm² and 22.4%, which is Shockley and Queisser's limit. Defects, reflection and transport are left out.

| Thickness (nm) | J (mA/cm²) | Share of the light above the gap (%) | V (V) | Fill factor | Efficiency (%) |
| --- | --- | --- | --- | --- | --- |
| 50 | 3.31 | 23 | 1.679 | 0.921 | 5.1 |
| 100 | 5.44 | 38 | 1.692 | 0.922 | 8.5 |
| 200 | 7.93 | 56 | 1.701 | 0.922 | 12.4 |
| 500 | 10.80 | 76 | 1.709 | 0.922 | 17.0 |
| 1000 | 12.15 | 86 | 1.713 | 0.923 | 19.2 |
| 2000 | 12.88 | 91 | 1.714 | 0.923 | 20.4 |
| 5000 | 13.50 | 95 | 1.715 | 0.923 | 21.4 |

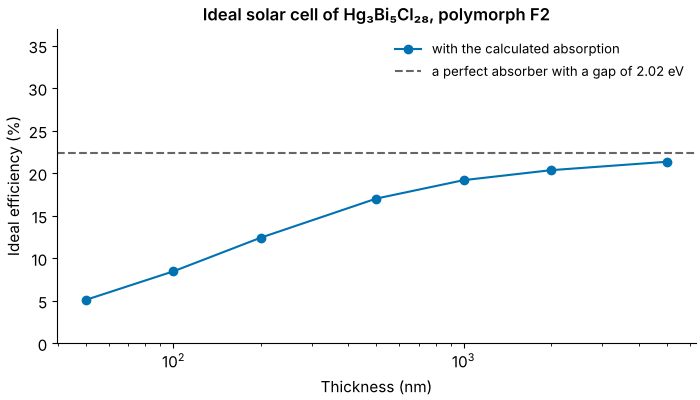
An ideal solar cell's efficiency against the film's thickness, with two passes of the light and a perfect absorber's dark current.

#### Error bars

Each value was found again from the coarser mesh's spectrum, and with the gap raised by its own error bar. Its error bar is the root of the sum of the two changes' squares. That covers the sampling of the Brillouin zone alone. The last column has each value with r²SCAN+rVV10's own gap, and so shows how much it hangs on the functional. Neither covers excitons, local fields or the lattice's motion.

|  | Finer mesh | Coarser mesh | Gap raised by its error bar | ± | With no shift |
| --- | --- | --- | --- | --- | --- |
| Mean electronic permittivity after the shift | 4.155 | 4.170 | 4.154 | 0.016 | 4.730 |
| Least principal permittivity | 3.812 | 3.811 | 3.811 | 0.001 | 4.256 |
| Greatest principal permittivity | 4.452 | 4.469 | 4.450 | 0.017 | 5.219 |
| Mean index at 1064 nm | 2.0656 | 2.0694 | 2.0654 | 0.0038 | – |
| Birefringence at 1064 nm without local fields | 0.1816 | 0.1849 | 0.1814 | 0.0034 | – |
| Energy at which absorption first reaches 1 per µm (eV) | 2.156 | 2.161 | 2.158 | 0.006 | 1.127 |
| Absorption 0.5 eV above the least direct gap (1/µm) | 3.63 | 3.45 | 3.63 | 0.18 | 2.03 |
| Absorption 1 eV above the least direct gap (1/µm) | 2.18 | 2.16 | 2.18 | 0.02 | 1.37 |
| Ideal solar efficiency of a 500 nm film (%) | 17.03 | 16.79 | 17.01 | 0.24 | 20.09 |
| Ideal solar efficiency of a 2 µm film (%) | 20.36 | 20.13 | 20.34 | 0.23 | 27.92 |
| Solar limit of a perfect absorber with the same gap (%) | 22.43 | 22.43 | 22.37 | 0.05 | 31.20 |
| Reflectance at 589 nm (%) | 14.51 | 14.48 | 14.48 | 0.04 | 13.75 |

The error bar of HSE06's gaps is the 0.0024 eV between its two meshes, and covers the mesh alone.

#### Limits

The shift rests on HSE06. Another hybrid can give another gap, which the error bars don't cover.

Local fields differ between the axes, so they can change the birefringence by far more than its error bar here. A self-consistent response to a field includes them, and this spectrum doesn't.

Gaussians at a few k-points give the absorption just above the edge as separate bumps, and what they spill under the least direct gap is cut from ε₂ but kept in ε₁. So the onset and any thin film's efficiency are rough.

Transitions within an open shell (d–d or f–f), which are weak but can set a crystal's colour, aren't described by independent electrons. Nor are the multiplets and the pull of a hole left in such a shell, so an edge that starts on one is rough.



Further known sources of error: the limited number of empty bands.

## Carrier masses of Hg3Bi5Cl28 (F2)

The bands are VASP's, in r²SCAN, with a Hubbard U where the polymorph has one.

The values are those of state F2-1, which stands for the polymorph.

### The bands

The cell, in Å, is the one relaxed in r²SCAN+rVV10, with 36 atoms. Tensors below are in its Cartesian frame, directions in square brackets are the nearest short multiples of its vectors, within 8°, and k-points are fractions of its reciprocal vectors.

```
    8.0133    -0.0346    -0.0120
   -3.7390     9.0420     0.0312
   -1.9278    -3.8637    13.5971
```

The density was found in r²SCAN without spin–orbit coupling, in VASP, with plane waves to 500 eV on a 4×3×2 mesh. rVV10, which serves the forces, is left out. No Hubbard term is added. No atom of the relaxed cell has over 0.4 μB. This run started from those small moments, and the cell ended with 1.0 μB. That state is kept at every temperature. That parts the two spins' edges by 12 meV for holes and over 1.2 eV for electrons. Once heat disorders the moments both spins would count alike, which can double a band's effective density of states and add up to (k/e) ln 2 to the size of its Seebeck coefficient.

VASP printed these iterations, with the energy, its change and the residuals:

```
       N       E                     dE             d eps       ncg     rms          rms(c)
DAV:   1     0.485133561764E+04    0.48513E+04   -0.15766E+05 13020   0.188E+03
DAV:   2     0.573638914345E+03   -0.42777E+04   -0.40724E+04 11890   0.632E+02
DAV:   3    -0.567028961741E+03   -0.11407E+04   -0.10703E+04 17790   0.356E+02
DAV:   4    -0.732903181678E+03   -0.16587E+03   -0.16024E+03 19890   0.152E+02
DAV:   5    -0.741895809324E+03   -0.89926E+01   -0.87728E+01 19930   0.458E+01
DAV:   6    -0.742278139095E+03   -0.38233E+00   -0.37992E+00 18560   0.754E+00    0.483E+01
DAV:   7    -0.640158802594E+03    0.10212E+03   -0.22215E+01 16480   0.382E+01    0.374E+01
DAV:   8    -0.637424138829E+03    0.27347E+01   -0.17707E+01 19870   0.169E+01    0.197E+01
DAV:   9    -0.639011608180E+03   -0.15875E+01   -0.59555E+00 17830   0.675E+00    0.974E+00
DAV:  10    -0.637740489975E+03    0.12711E+01   -0.21681E+00 18770   0.811E+00    0.281E+00
DAV:  11    -0.637666083532E+03    0.74406E-01   -0.11285E+00 17950   0.273E+00    0.993E-01
DAV:  12    -0.637669566523E+03   -0.34830E-02   -0.63018E-02 17420   0.103E+00    0.783E-01
DAV:  13    -0.637669504824E+03    0.61699E-04   -0.83872E-03 16580   0.338E-01    0.543E-01
DAV:  14    -0.637668981338E+03    0.52349E-03   -0.74132E-03 17470   0.503E-01    0.175E-01
DAV:  15    -0.637668949330E+03    0.32007E-04   -0.32900E-03 14430   0.170E-01    0.135E-01
DAV:  16    -0.637668774581E+03    0.17475E-03   -0.49541E-04 13760   0.853E-02    0.108E-01
DAV:  17    -0.637668597740E+03    0.17684E-03   -0.12099E-04  8430   0.634E-02    0.752E-02
DAV:  18    -0.637668327084E+03    0.27066E-03   -0.73627E-04 13900   0.115E-01    0.532E-02
DAV:  19    -0.637668351250E+03   -0.24166E-04   -0.48388E-04 12480   0.625E-02    0.441E-02
DAV:  20    -0.637668328350E+03    0.22900E-04   -0.57519E-05  7000   0.426E-02    0.340E-02
DAV:  21    -0.637668317059E+03    0.11291E-04   -0.36301E-05  7000   0.454E-02    0.241E-02
DAV:  22    -0.637668313177E+03    0.38824E-05   -0.60232E-05  7000   0.369E-02
   1 F= -.63766831E+03 E0= -.63766831E+03  d E =-.187850E-26  mag=     1.0000
```

Transport needs the bands' slopes within a few kT of each edge, which a uniform mesh smooths over where a valley is narrow. So the levels were found on a 6×6×4 mesh. No band bends sharply enough near an edge to need a finer spacing there. The mesh has 76 distinct k-points. 46 valence and 1 conduction levels come within 1.2 eV of the edges, and BoltzTraP2 fitted each by a Fourier series that reaches 100 Å in real space. The density, the levels and the fit took 2065 s on 60 CPUs (AMD EPYC).

These are the levels in eV that VASP returned at those k-points, beginning with the nearest to either edge. V1 is the highest valence level and C1 the lowest conduction level.

| k | V3 | V2 | V1 | C1 |
| --- | --- | --- | --- | --- |
| (0, 0.5, 0) | 0.6806 | 0.8132 | 0.8205 | 1.7970 |
| (0, 0, 0.5) | 0.7144 | 0.8191 | 0.8310 | 1.8058 |
| (0, 0, 0.25) | 0.7168 | 0.8188 | 0.8306 | 1.8059 |
| (0, 0, 0) | 0.7190 | 0.8186 | 0.8303 | 1.8059 |
| (0, 0.5, 0.25) | 0.6851 | 0.8134 | 0.8208 | 1.7987 |
| (0.167, 0.5, 0) | 0.6805 | 0.7863 | 0.7925 | 1.7990 |
| (0, 0.333, 0.25) | 0.6923 | 0.8149 | 0.8235 | 1.7991 |
| (0, 0.167, 0.5) | 0.7110 | 0.8177 | 0.8286 | 1.8036 |
| (0, 0.333, 0) | 0.6880 | 0.8146 | 0.8231 | 1.7996 |
| (0, 0.167, 0.25) | 0.7055 | 0.8176 | 0.8284 | 1.8034 |
| (0, 0.167, −0.25) | 0.7124 | 0.8174 | 0.8282 | 1.8042 |
| (0, 0.167, 0) | 0.7070 | 0.8173 | 0.8280 | 1.8040 |
| (0, 0.5, 0.5) | 0.6891 | 0.8136 | 0.8211 | 1.8003 |
| (0.167, 0.5, −0.25) | 0.6869 | 0.7855 | 0.7915 | 1.8005 |
| (0, 0.333, 0.5) | 0.6974 | 0.8149 | 0.8237 | 1.8008 |
| (0.167, −0.333, −0.25) | 0.6919 | 0.7908 | 0.7988 | 1.8011 |
| (0, 0.333, −0.25) | 0.6931 | 0.8147 | 0.8232 | 1.8013 |
| (0.167, 0.5, 0.25) | 0.6878 | 0.7865 | 0.7926 | 1.8014 |
| (0.167, −0.333, 0) | 0.6943 | 0.7916 | 0.7999 | 1.8018 |
| (0.167, −0.333, 0.5) | 0.7011 | 0.7906 | 0.7987 | 1.8023 |
| (0.167, 0.333, 0.25) | 0.6864 | 0.7823 | 0.7883 | 1.8024 |
| (0.167, 0.333, 0) | 0.6853 | 0.7818 | 0.7877 | 1.8027 |
| (0.167, 0.5, 0.5) | 0.6938 | 0.7858 | 0.7915 | 1.8028 |
| (0.167, −0.333, 0.25) | 0.7031 | 0.7915 | 0.7998 | 1.8031 |
| (0.333, 0.5, 0) | 0.6726 | 0.7181 | 0.7314 | 1.8044 |
| (0.333, 0.5, −0.25) | 0.6684 | 0.7152 | 0.7303 | 1.8044 |
| (0.167, 0.333, 0.5) | 0.6893 | 0.7818 | 0.7875 | 1.8047 |
| (0.167, 0.333, −0.25) | 0.6884 | 0.7814 | 0.7869 | 1.8051 |
| (0.167, −0.167, 0) | 0.7133 | 0.7914 | 0.8024 | 1.8066 |
| (0.167, −0.167, 0.25) | 0.7130 | 0.7911 | 0.8024 | 1.8066 |
| (0.167, −0.167, 0.5) | 0.7083 | 0.7909 | 0.8016 | 1.8067 |
| (0.167, −0.167, −0.25) | 0.7085 | 0.7912 | 0.8016 | 1.8067 |
| (0.333, 0.5, 0.25) | 0.6767 | 0.7164 | 0.7352 | 1.8067 |
| (0.333, 0.5, 0.5) | 0.6728 | 0.7135 | 0.7340 | 1.8067 |
| (0.167, 0.167, 0.25) | 0.7016 | 0.7826 | 0.7912 | 1.8068 |
| (0.167, 0.167, 0.5) | 0.7033 | 0.7823 | 0.7907 | 1.8070 |
| (0.333, 0.333, 0) | 0.6726 | 0.7136 | 0.7222 | 1.8073 |
| (0.333, −0.333, 0) | 0.6843 | 0.7237 | 0.7363 | 1.8075 |
| (0.333, −0.333, 0.25) | 0.6813 | 0.7221 | 0.7358 | 1.8075 |
| (0.333, −0.333, 0.5) | 0.6753 | 0.7199 | 0.7348 | 1.8077 |
| (0.333, −0.333, −0.25) | 0.6782 | 0.7216 | 0.7353 | 1.8077 |
| (0.5, 0.5, 0) | 0.6156 | 0.6448 | 0.7253 | 1.8078 |
| (0.167, 0.167, 0) | 0.6995 | 0.7822 | 0.7903 | 1.8079 |
| (0.5, 0.5, 0.25) | 0.6106 | 0.6425 | 0.7233 | 1.8079 |
| (0.167, 0.167, −0.25) | 0.7011 | 0.7819 | 0.7898 | 1.8080 |
| (0.5, 0.5, 0.5) | 0.6052 | 0.6402 | 0.7216 | 1.8080 |
| (0.333, 0.333, 0.25) | 0.6740 | 0.7124 | 0.7244 | 1.8086 |
| (0.167, 0, 0) | 0.7141 | 0.7865 | 0.7976 | 1.8091 |
| (0.167, 0, −0.25) | 0.7164 | 0.7862 | 0.7972 | 1.8091 |
| (0.167, 0, 0.25) | 0.7122 | 0.7866 | 0.7981 | 1.8093 |
| (0.167, 0, 0.5) | 0.7146 | 0.7863 | 0.7976 | 1.8093 |
| (0.5, 0.333, 0) | 0.6256 | 0.6509 | 0.7172 | 1.8098 |
| (0.333, 0.333, −0.25) | 0.6750 | 0.7112 | 0.7247 | 1.8101 |
| (0.5, 0.333, −0.25) | 0.6207 | 0.6491 | 0.7164 | 1.8107 |
| (0.333, 0.333, 0.5) | 0.6759 | 0.7098 | 0.7272 | 1.8114 |
| (0.5, 0.333, 0.25) | 0.6243 | 0.6486 | 0.7234 | 1.8120 |
| (0.333, −0.167, 0) | 0.6987 | 0.7246 | 0.7253 | 1.8123 |
| (0.333, 0.167, 0.25) | 0.6826 | 0.7149 | 0.7211 | 1.8127 |
| (0.5, 0.333, 0.5) | 0.6199 | 0.6469 | 0.7226 | 1.8129 |
| (0.333, −0.167, −0.25) | 0.6966 | 0.7234 | 0.7294 | 1.8133 |
| (0.333, −0.167, 0.25) | 0.6959 | 0.7235 | 0.7250 | 1.8134 |
| (0.333, 0.167, 0.5) | 0.6801 | 0.7128 | 0.7223 | 1.8137 |
| (0.333, 0.167, 0) | 0.6857 | 0.7156 | 0.7214 | 1.8144 |
| (0.333, −0.167, 0.5) | 0.6940 | 0.7223 | 0.7290 | 1.8144 |
| (0.333, 0, −0.25) | 0.6929 | 0.7192 | 0.7237 | 1.8152 |
| (0.333, 0.167, −0.25) | 0.6834 | 0.7136 | 0.7227 | 1.8154 |
| (0.333, 0, 0.5) | 0.6950 | 0.7187 | 0.7234 | 1.8155 |
| (0.5, 0.167, 0.25) | 0.6398 | 0.6631 | 0.7138 | 1.8158 |
| (0.333, 0, 0) | 0.6960 | 0.7207 | 0.7220 | 1.8161 |
| (0.5, 0.167, 0) | 0.6442 | 0.6658 | 0.7113 | 1.8162 |
| (0.333, 0, 0.25) | 0.6982 | 0.7201 | 0.7215 | 1.8165 |
| (0.5, 0.167, 0.5) | 0.6388 | 0.6614 | 0.7189 | 1.8181 |
| (0.5, 0, 0.5) | 0.6404 | 0.6677 | 0.7154 | 1.8182 |
| (0.5, 0.167, −0.25) | 0.6429 | 0.6640 | 0.7166 | 1.8185 |
| (0.5, 0, 0.25) | 0.6454 | 0.6707 | 0.7161 | 1.8192 |
| (0.5, 0, 0) | 0.6499 | 0.6735 | 0.7169 | 1.8202 |

BoltzTraP2 returned 0.8310 eV for the valence band's top and 1.7970 eV for the conduction band's bottom. Their difference is a gap of 0.966 eV, against 0.959 eV in the run that relaxed the cell, which had rVV10 and other settings. The gap is left as it is, with no hybrid's correction.

A series can swing between its points, so 40 further k-points beside the edges were calculated and kept out of the fit:

| k | V1 calculated | V1 fitted | C1 calculated | C1 fitted |
| --- | --- | --- | --- | --- |
| (0.005, −0.017, −0.011) | 0.8303 | 0.8303 | 1.8059 | 1.8059 |
| (−0.026, 0.017, 0.028) | 0.8296 | 0.8295 | 1.8060 | 1.8060 |
| (−0.016, 0.048, −0.071) | 0.8301 | 0.8300 | 1.8058 | 1.8058 |
| (−0.068, 0.127, 0.057) | 0.8257 | 0.8251 | 1.8051 | 1.8051 |
| (0.005, −0.017, 0.239) | 0.8306 | 0.8305 | 1.8059 | 1.8059 |
| (−0.026, 0.017, 0.278) | 0.8299 | 0.8298 | 1.8059 | 1.8060 |
| (−0.016, 0.048, 0.179) | 0.8302 | 0.8301 | 1.8057 | 1.8057 |
| (−0.068, 0.127, 0.307) | 0.8258 | 0.8252 | 1.8049 | 1.8049 |
| (0.005, −0.017, 0.489) | 0.8309 | 0.8310 | 1.8058 | 1.8058 |
| (−0.026, 0.017, −0.472) | 0.8302 | 0.8302 | 1.8059 | 1.8059 |
| (−0.016, 0.048, 0.429) | 0.8306 | 0.8305 | 1.8056 | 1.8056 |
| (−0.068, 0.127, −0.443) | 0.8261 | 0.8255 | 1.8050 | 1.8050 |
| (0.005, 0.15, −0.011) | 0.8281 | 0.8282 | 1.8044 | 1.8044 |
| (−0.026, 0.184, 0.028) | 0.8279 | 0.8277 | 1.8035 | 1.8035 |
| (−0.016, 0.215, −0.071) | 0.8271 | 0.8270 | 1.8031 | 1.8031 |
| (−0.068, 0.294, 0.057) | 0.8223 | 0.8215 | 1.8006 | 1.8005 |
| (0.005, 0.15, 0.489) | 0.8288 | 0.8289 | 1.8039 | 1.8039 |
| (−0.026, 0.184, −0.472) | 0.8284 | 0.8281 | 1.8033 | 1.8033 |
| (−0.016, 0.215, 0.429) | 0.8277 | 0.8275 | 1.8023 | 1.8023 |
| (−0.068, 0.294, −0.443) | 0.8225 | 0.8218 | 1.8016 | 1.8016 |
| (0.005, 0.317, −0.011) | 0.8233 | 0.8233 | 1.8002 | 1.8002 |
| (−0.026, 0.351, 0.028) | 0.8230 | 0.8227 | 1.7989 | 1.7989 |
| (−0.016, 0.381, −0.071) | 0.8222 | 0.8220 | 1.7989 | 1.7989 |
| (−0.068, 0.46, 0.057) | 0.8167 | 0.8162 | 1.7974 | 1.7974 |
| (0.005, 0.317, 0.239) | 0.8237 | 0.8238 | 1.7994 | 1.7994 |
| (−0.026, 0.351, 0.278) | 0.8233 | 0.8230 | 1.7989 | 1.7989 |
| (−0.016, 0.381, 0.179) | 0.8224 | 0.8222 | 1.7981 | 1.7981 |
| (−0.068, 0.46, 0.307) | 0.8167 | 0.8162 | 1.7991 | 1.7991 |
| (0.005, 0.483, −0.011) | 0.8205 | 0.8205 | 1.7970 | 1.7971 |
| (−0.026, −0.483, 0.028) | 0.8197 | 0.8196 | 1.7972 | 1.7972 |
| (−0.016, −0.452, −0.071) | 0.8203 | 0.8203 | 1.7972 | 1.7973 |
| (−0.068, −0.373, 0.057) | 0.8145 | 0.8146 | 1.7998 | 1.7998 |
| (0.005, 0.483, 0.239) | 0.8208 | 0.8208 | 1.7984 | 1.7984 |
| (−0.026, −0.483, 0.278) | 0.8199 | 0.8199 | 1.7992 | 1.7992 |
| (−0.016, −0.452, 0.179) | 0.8203 | 0.8203 | 1.7986 | 1.7987 |
| (−0.068, −0.373, 0.307) | 0.8147 | 0.8147 | 1.8018 | 1.8017 |
| (0.171, 0.483, −0.011) | 0.7901 | 0.7902 | 1.7992 | 1.7992 |
| (0.14, −0.483, 0.028) | 0.8012 | 0.8008 | 1.7986 | 1.7985 |
| (0.15, −0.452, −0.071) | 0.7994 | 0.7991 | 1.7986 | 1.7986 |
| (0.099, −0.373, 0.057) | 0.8153 | 0.8144 | 1.7996 | 1.7996 |

Over all the bands, weighted by how near each level is to its edge, the root mean square miss is 0.4 meV. The series doesn't overshoot the calculated edges.

### Valleys and band edges

A valley is a minimum of a band's distance from the gap. Minima with a barrier of under 15 meV between them count as one valley, which is placed at a point of symmetry if it holds one, and its depth is that of its lowest point. These lie within 0.3 eV of their edge. Copies are those that symmetry makes, less any that are joined in that way, and more copies or bands hold more carriers at the same energy. Each band here holds one electron to a cell, since the two spins are counted apart.

| Carriers | k | Depth (eV) | Copies | Bands |
| --- | --- | --- | --- | --- |
| holes | (0, 0, 0.5) | 0.000 | 1 | 2 |
| holes | (0, 0, 0) | 0.112 | 1 | 1 |
| holes | (0, 0, 0.5) | 0.227 | 1 | 1 |
| holes | (0.5, 0.5, 0) | 0.276 | 1 | 1 |
| holes | (0, 0, 0.5) | 0.284 | 1 | 1 |
| holes | (0.5, 0.5, 0.5) | 0.297 | 1 | 1 |
| electrons | (0, 0.5, 0) | 0.000 | 1 | 1 |

The highest valence band is 0.19 eV wide among the calculated points, and the lowest conduction band 0.02 eV.

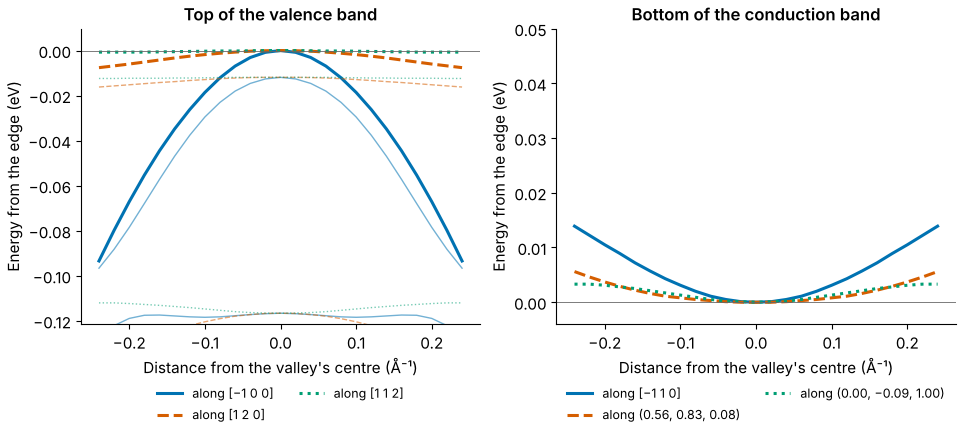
The interpolated bands of Hg3Bi5Cl28 (F2) near each edge, in r²SCAN, along the three principal axes of that side's conductivity. Thick lines are the band at the edge, and thin ones any of the next three that come into view. The two panels have their own scales.

The band at the holes' edge, in eV from that edge, through k = (0, 0, 0.5):

| Distance (Å⁻¹) | Along [−1 0 0] | Along [1 2 0] | Along [1 1 2] |
| --- | --- | --- | --- |
| −0.24 | −0.0934 | −0.0076 | −0.0007 |
| −0.22 | −0.0798 | −0.0068 | −0.0007 |
| −0.20 | −0.0671 | −0.0060 | −0.0007 |
| −0.18 | −0.0553 | −0.0051 | −0.0007 |
| −0.16 | −0.0445 | −0.0042 | −0.0006 |
| −0.14 | −0.0348 | −0.0033 | −0.0005 |
| −0.12 | −0.0262 | −0.0025 | −0.0004 |
| −0.10 | −0.0186 | −0.0018 | −0.0003 |
| −0.08 | −0.0121 | −0.0012 | −0.0002 |
| −0.06 | −0.0069 | −0.0007 | −0.0002 |
| −0.04 | −0.0031 | −0.0003 | −0.0001 |
| −0.02 | −0.0008 | −0.0001 | 0.0000 |
| 0.00 | 0.0000 | 0.0000 | 0.0000 |
| 0.02 | −0.0008 | −0.0001 | 0.0000 |
| 0.04 | −0.0031 | −0.0003 | −0.0001 |
| 0.06 | −0.0069 | −0.0007 | −0.0002 |
| 0.08 | −0.0121 | −0.0012 | −0.0002 |
| 0.10 | −0.0186 | −0.0018 | −0.0003 |
| 0.12 | −0.0262 | −0.0025 | −0.0004 |
| 0.14 | −0.0348 | −0.0033 | −0.0005 |
| 0.16 | −0.0445 | −0.0042 | −0.0006 |
| 0.18 | −0.0553 | −0.0051 | −0.0007 |
| 0.20 | −0.0671 | −0.0060 | −0.0007 |
| 0.22 | −0.0798 | −0.0068 | −0.0007 |
| 0.24 | −0.0934 | −0.0076 | −0.0007 |

Its rise is its mean move away from the gap at ±0.04 Å⁻¹, and a parabola has m/mₑ = 3.81 eV Å² × k² over that rise. These masses are the fitted series' at this one point, and the next section's average over all the warm carriers. A rise that is smaller than the fit's miss of 0.4 meV gives only a rough one.

| Along | Rise (meV) | Mass (mₑ) |
| --- | --- | --- |
| [−1 0 0] | 3.10 | 2.0 |
| [1 2 0] | 0.30 | 20 |
| [1 1 2] | 0.10 | flat |

The band at the electrons' edge, in eV from that edge, through k = (0, 0.5, 0):

| Distance (Å⁻¹) | Along [−1 1 0] | Along (0.56, 0.83, 0.08) | Along (0.00, −0.09, 1.00) |
| --- | --- | --- | --- |
| −0.24 | 0.0139 | 0.0056 | 0.0033 |
| −0.22 | 0.0122 | 0.0046 | 0.0033 |
| −0.20 | 0.0105 | 0.0037 | 0.0031 |
| −0.18 | 0.0089 | 0.0029 | 0.0028 |
| −0.16 | 0.0072 | 0.0022 | 0.0025 |
| −0.14 | 0.0057 | 0.0016 | 0.0021 |
| −0.12 | 0.0043 | 0.0011 | 0.0017 |
| −0.10 | 0.0031 | 0.0008 | 0.0013 |
| −0.08 | 0.0020 | 0.0005 | 0.0009 |
| −0.06 | 0.0011 | 0.0003 | 0.0005 |
| −0.04 | 0.0005 | 0.0001 | 0.0002 |
| −0.02 | 0.0001 | 0.0000 | 0.0001 |
| 0.00 | 0.0000 | 0.0000 | 0.0000 |
| 0.02 | 0.0001 | 0.0000 | 0.0001 |
| 0.04 | 0.0005 | 0.0001 | 0.0002 |
| 0.06 | 0.0011 | 0.0003 | 0.0005 |
| 0.08 | 0.0020 | 0.0005 | 0.0009 |
| 0.10 | 0.0031 | 0.0008 | 0.0013 |
| 0.12 | 0.0043 | 0.0011 | 0.0017 |
| 0.14 | 0.0057 | 0.0016 | 0.0021 |
| 0.16 | 0.0072 | 0.0022 | 0.0025 |
| 0.18 | 0.0089 | 0.0029 | 0.0028 |
| 0.20 | 0.0105 | 0.0037 | 0.0031 |
| 0.22 | 0.0122 | 0.0046 | 0.0033 |
| 0.24 | 0.0139 | 0.0056 | 0.0033 |

Its rises and masses are found in the same way.

| Along | Rise (meV) | Mass (mₑ) |
| --- | --- | --- |
| [−1 1 0] | 0.50 | 12 |
| (0.56, 0.83, 0.08) | 0.10 | flat |
| (0.00, −0.09, 1.00) | 0.20 | flat |

### Effective masses

The mass that counts for conduction averages over every valley and band that the carriers occupy. With one time τ between collisions, σ = ne²τ/m, so the calculated σ/τ and n give the tensor 1/m without any knowledge of τ.

For holes at 300 K, BoltzTraP2 returned these densities and conductivities, with σ/τ in 10¹⁶ S/(m s):

| Fermi level into the band (eV) | Holes per cm³ | xx | xy | xz | yy | yz | zz |
| --- | --- | --- | --- | --- | --- | --- | --- |
| −0.270 | 1.16×10¹⁶ | 0.0134 | 0.0000 | 0.0000 | 0.0002 | 0.0000 | 0.0000 |
| −0.250 | 2.52×10¹⁶ | 0.0289 | 0.0001 | 0.0000 | 0.0004 | 0.0000 | 0.0000 |
| −0.230 | 5.46×10¹⁶ | 0.0627 | 0.0001 | −0.0001 | 0.0010 | 0.0000 | 0.0000 |
| −0.210 | 1.18×10¹⁷ | 0.1360 | 0.0003 | −0.0002 | 0.0021 | 0.0000 | 0.0001 |
| −0.190 | 2.57×10¹⁷ | 0.2947 | 0.0007 | −0.0004 | 0.0045 | 0.0000 | 0.0002 |
| −0.170 | 5.56×10¹⁷ | 0.6385 | 0.0014 | −0.0008 | 0.0098 | 0.0001 | 0.0004 |
| −0.150 | 1.20×10¹⁸ | 1.3827 | 0.0031 | −0.0018 | 0.0213 | 0.0002 | 0.0008 |
| −0.130 | 2.61×10¹⁸ | 2.9914 | 0.0067 | −0.0040 | 0.0461 | 0.0004 | 0.0018 |
| −0.110 | 5.63×10¹⁸ | 6.4567 | 0.0143 | −0.0086 | 0.0993 | 0.0009 | 0.0038 |
| −0.090 | 1.21×10¹⁹ | 13.8687 | 0.0299 | −0.0184 | 0.2126 | 0.0019 | 0.0082 |
| −0.070 | 2.58×10¹⁹ | 29.4841 | 0.0596 | −0.0392 | 0.4489 | 0.0042 | 0.0176 |
| −0.050 | 5.39×10¹⁹ | 61.3725 | 0.1074 | −0.0817 | 0.9217 | 0.0092 | 0.0373 |

Between those rows, the 1.0×10¹⁷ holes per cm³ of a net doping of 10¹⁷ have this σ/τ, in the same unit:

```
    0.114808     0.000261    -0.000152
    0.000261     0.001771     0.000016
   -0.000152     0.000016     0.000067
```

Dividing by ne²/mₑ = 0.2818, also in that unit, gives 1/m in 1/mₑ:

```
    0.40742     0.00093    -0.00054
    0.00093     0.00629     0.00006
   -0.00054     0.00006     0.00024
```

Its principal masses are 2.5 along [1 0 0], over 30 along [1 2 0] and over 30 along [1 1 2]. The conductivity mass of grains side by side is their harmonic mean, 7.25 mₑ. The Fermi level lies 0.214 eV from the edge, inside the gap, where one parabolic band of free electrons would hold 6.28×10¹⁵ per cm³. The density-of-states mass is therefore (1.00×10¹⁷/6.28×10¹⁵)^(2/3) = 6.33 mₑ.

With four different tenths of the k-points left out of the fit, though never the two at the edges, the conductivity mass is 7.247, 7.246, 7.237 and 7.228. Its largest change, 0.019 mₑ, is taken as the error from the sampling.

For electrons at 300 K, BoltzTraP2 returned these densities and conductivities, with σ/τ in 10¹⁶ S/(m s):

| Fermi level into the band (eV) | Electrons per cm³ | xx | xy | xz | yy | yz | zz |
| --- | --- | --- | --- | --- | --- | --- | --- |
| −0.286 | 1.06×10¹⁶ | 0.0002 | −0.0001 | 0.0000 | 0.0001 | 0.0000 | 0.0000 |
| −0.266 | 2.31×10¹⁶ | 0.0004 | −0.0001 | 0.0000 | 0.0003 | 0.0000 | 0.0000 |
| −0.246 | 5.00×10¹⁶ | 0.0009 | −0.0003 | 0.0000 | 0.0007 | 0.0001 | 0.0001 |
| −0.226 | 1.08×10¹⁷ | 0.0020 | −0.0006 | 0.0000 | 0.0015 | 0.0001 | 0.0002 |
| −0.206 | 2.35×10¹⁷ | 0.0043 | −0.0012 | −0.0001 | 0.0033 | 0.0003 | 0.0005 |
| −0.186 | 5.09×10¹⁷ | 0.0093 | −0.0026 | −0.0002 | 0.0071 | 0.0005 | 0.0011 |
| −0.166 | 1.10×10¹⁸ | 0.0200 | −0.0057 | −0.0005 | 0.0153 | 0.0012 | 0.0023 |
| −0.146 | 2.39×10¹⁸ | 0.0433 | −0.0123 | −0.0010 | 0.0331 | 0.0025 | 0.0049 |
| −0.126 | 5.16×10¹⁸ | 0.0934 | −0.0265 | −0.0021 | 0.0713 | 0.0055 | 0.0106 |
| −0.106 | 1.11×10¹⁹ | 0.2002 | −0.0567 | −0.0045 | 0.1528 | 0.0118 | 0.0227 |
| −0.086 | 2.38×10¹⁹ | 0.4230 | −0.1197 | −0.0094 | 0.3231 | 0.0249 | 0.0480 |
| −0.066 | 5.01×10¹⁹ | 0.8690 | −0.2455 | −0.0192 | 0.6640 | 0.0510 | 0.0982 |

Between those rows, the 1.0×10¹⁷ electrons per cm³ of a net doping of 10¹⁷ have this σ/τ, in the same unit:

```
    0.001819    -0.000516    -0.000041
   -0.000516     0.001389     0.000107
   -0.000041     0.000107     0.000207
```

Dividing by ne²/mₑ = 0.2818, also in that unit, gives 1/m in 1/mₑ:

```
    0.00646    -0.00183    -0.00015
   -0.00183     0.00493     0.00038
   -0.00015     0.00038     0.00073
```

Its principal masses are over 30 along [1 −1 0], over 30 along (0.56, 0.83, 0.08) and over 30 along [1 1 2]. The conductivity mass of grains side by side is their harmonic mean, 248 mₑ, which says only that the band is flat and its carriers are localised. The Fermi level lies 0.228 eV from the edge, inside the gap, where one parabolic band of free electrons would hold 3.70×10¹⁵ per cm³. The density-of-states mass is therefore (1.00×10¹⁷/3.70×10¹⁵)^(2/3) = 9.01 mₑ.

With four different tenths of the k-points left out of the fit, though never the two at the edges, the conductivity mass is 247.2, 247.8, 248.0 and 247.7. Its largest change, 0.46 mₑ, is taken as the error from the sampling. BoltzTraP2's four fits and sums, for both carriers, took 24 s on 4 CPUs (Intel Xeon @ 2.80GHz).

Hotter carriers reach further from the edge, where a band is no longer a parabola and other valleys begin:

| Carriers | T (K) | Lightest | Middle | Heaviest | Conductivity mass | Density-of-states mass |
| --- | --- | --- | --- | --- | --- | --- |
| holes | 300 | 2.45 | over 30 | over 30 | 7.25 | 6.33 |
| holes | 600 | 3.53 | over 30 | over 30 | 10.3 | 4.94 |
| holes | 900 | 5.11 | over 30 | over 30 | 14.7 | 4.35 |
| electrons | 300 | over 30 | over 30 | over 30 | over 30 | 9.01 |
| electrons | 600 | over 30 | over 30 | over 30 | over 30 | 5.14 |
| electrons | 900 | over 30 | over 30 | over 30 | over 30 | 3.58 |

### The undoped crystal

A band holds carriers as N = 2(m kT/2πħ²)^(3/2) levels at its edge would, with m the density-of-states mass above. Heat then excites nᵢ = √(N_c N_v) exp(−E_g/2kT) of each kind. The gap is 0.966 eV, as these bands have it, with no hybrid's correction, which may make nᵢ too high, and is kept at its value for atoms at rest.

| T (K) | N_c (per cm³) | N_v (per cm³) | E_g/2kT | nᵢ (per cm³) | Fermi level above the valence top (eV) |
| --- | --- | --- | --- | --- | --- |
| 300 | 6.79×10²⁰ | 3.99×10²⁰ | 18.68 | 4.00×10¹² | 0.476 |
| 600 | 8.26×10²⁰ | 7.80×10²⁰ | 9.34 | 7.04×10¹⁶ | 0.482 |
| 900 | 8.83×10²⁰ | 1.18×10²¹ | 6.23 | 2.02×10¹⁸ | 0.494 |

### Limits

A mass's error bar is its largest change when a tenth of the k-points is left out of the fit. That covers the sampling alone, and not the functional or the model. Any open shell's filling is the one in which the run settled, and wasn't compared with others. No Boltzmann mobility is given. Moments that heat has disordered would scatter the carriers and change their bands, which this calculation leaves out. Whether the crystal can be doped is a question for its defects.

## Thermoelectric transport in Hg3Bi5Cl28 (F2)

The bands are VASP's, in r²SCAN, with a Hubbard U where the polymorph has one.

The values are those of state F2-1, which stands for the polymorph. The bands, and any rates of scattering, are those of the calculation of the carriers.

### From the bands alone

The Seebeck coefficient S is the mean entropy that a carrier takes with it, over its charge. It depends on how the time between collisions changes with energy, and not on its size, so with few carriers, all of one kind, the bands nearly settle it. Rigid bands are filled to each doping. Two simple models show how much it hangs on the scattering: one time for all carriers, and a rate in proportion to the density of states, as sound waves give. σ/τ is the conductivity for each second of that one time. A mean S is tr(σS)/tr σ, in which each direction counts by its conductivity, so off-diagonal terms can put it outside the three entries shown. The second model's rate can turn the sign of S, which is that model's doing and no prediction. Where heat excites about as many carriers as the doping gives, electrons and holes cancel in S, which then hangs on the gap and on the ratio of their times.

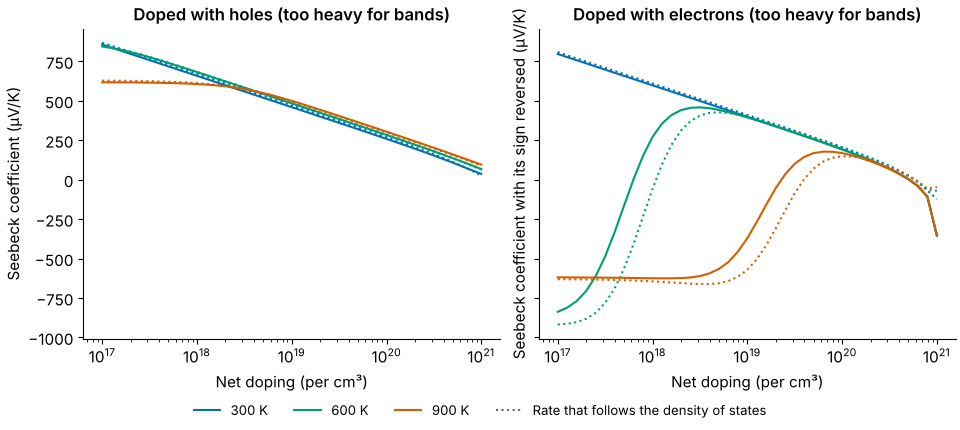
The Seebeck coefficient of Hg3Bi5Cl28 (F2) from its bands alone, for grains side by side. Solid lines give every carrier the same time between collisions, and dotted ones a rate of scattering in proportion to the density of states. Where the carriers are too heavy for bands, the values are only formal.

With holes, which are too heavy for band transport, so that these are formal values, BoltzTraP2's sums give the following, with S in μV/K:

| T (K) | Net doping per cm³ | Fermi level into the band (eV) | S xx | S yy | S zz | Mean S | Mean S in the second model | σ/τ (S/(m s)) |
| --- | --- | --- | --- | --- | --- | --- | --- | --- |
| 300 | 10¹⁷ | −0.214 | +857 | +852 | +1012 | +857 | +868 | 3.89×10¹⁴ |
| 300 | 3×10¹⁷ | −0.186 | +762 | +758 | +918 | +762 | +773 | 1.17×10¹⁵ |
| 300 | 10¹⁸ | −0.155 | +658 | +654 | +814 | +658 | +669 | 3.89×10¹⁵ |
| 300 | 3×10¹⁸ | −0.126 | +564 | +559 | +720 | +563 | +575 | 1.17×10¹⁶ |
| 300 | 10¹⁹ | −0.095 | +460 | +456 | +616 | +459 | +471 | 3.88×10¹⁶ |
| 300 | 3×10¹⁹ | −0.066 | +364 | +363 | +522 | +364 | +375 | 1.16×10¹⁷ |
| 300 | 10²⁰ | −0.032 | +258 | +263 | +422 | +258 | +269 | 3.82×10¹⁷ |
| 300 | 3×10²⁰ | +0.003 | +157 | +183 | +331 | +158 | +167 | 1.10×10¹⁸ |
| 300 | 10²¹ | +0.067 | +34 | +135 | +189 | +36 | +27 | 2.74×10¹⁸ |
| 600 | 10¹⁷ | −0.447 | +846 | +769 | +758 | +844 | +852 | 3.74×10¹⁴ |
| 600 | 3×10¹⁷ | −0.404 | +778 | +837 | +890 | +780 | +782 | 8.61×10¹⁴ |
| 600 | 10¹⁸ | −0.344 | +679 | +769 | +840 | +682 | +683 | 2.74×10¹⁵ |
| 600 | 3×10¹⁸ | −0.287 | +585 | +678 | +750 | +588 | +589 | 8.17×10¹⁵ |
| 600 | 10¹⁹ | −0.225 | +481 | +575 | +647 | +484 | +485 | 2.72×10¹⁶ |
| 600 | 3×10¹⁹ | −0.167 | +386 | +481 | +552 | +389 | +390 | 8.10×10¹⁶ |
| 600 | 10²⁰ | −0.103 | +281 | +379 | +446 | +283 | +284 | 2.65×10¹⁷ |
| 600 | 3×10²⁰ | −0.039 | +181 | +290 | +346 | +184 | +184 | 7.45×10¹⁷ |
| 600 | 10²¹ | +0.050 | +62 | +197 | +225 | +67 | +63 | 1.87×10¹⁸ |
| 900 | 10¹⁷ | −0.492 | +622 | +538 | +539 | +617 | +628 | 4.04×10¹⁵ |
| 900 | 3×10¹⁷ | −0.489 | +619 | +553 | +555 | +615 | +624 | 4.24×10¹⁵ |
| 900 | 10¹⁸ | −0.475 | +607 | +591 | +601 | +606 | +612 | 5.00×10¹⁵ |
| 900 | 3×10¹⁸ | −0.441 | +573 | +640 | +663 | +576 | +577 | 7.73×10¹⁵ |
| 900 | 10¹⁹ | −0.367 | +494 | +617 | +650 | +499 | +497 | 1.99×10¹⁶ |
| 900 | 3×10¹⁹ | −0.284 | +402 | +535 | +569 | +408 | +405 | 5.73×10¹⁶ |
| 900 | 10²⁰ | −0.188 | +298 | +434 | +466 | +304 | +301 | 1.86×10¹⁷ |
| 900 | 3×10²⁰ | −0.096 | +200 | +340 | +369 | +207 | +203 | 5.24×10¹⁷ |
| 900 | 10²¹ | +0.021 | +85 | +239 | +257 | +95 | +88 | 1.36×10¹⁸ |

With four different tenths of the k-points left out of the fit, the mean S at 300 K and 10¹⁹ holes per cm³ is +459.3, +459.3, +459.3 and +459.3.

With electrons, which are too heavy for band transport, so that these are formal values, BoltzTraP2's sums give the following, with S in μV/K:

| T (K) | Net doping per cm³ | Fermi level into the band (eV) | S xx | S yy | S zz | Mean S | Mean S in the second model | σ/τ (S/(m s)) |
| --- | --- | --- | --- | --- | --- | --- | --- | --- |
| 300 | 10¹⁷ | −0.228 | −797 | −798 | −791 | −797 | −808 | 1.14×10¹³ |
| 300 | 3×10¹⁷ | −0.200 | −702 | −703 | −696 | −702 | −713 | 3.41×10¹³ |
| 300 | 10¹⁸ | −0.169 | −598 | −599 | −593 | −598 | −609 | 1.14×10¹⁴ |
| 300 | 3×10¹⁸ | −0.140 | −503 | −505 | −498 | −503 | −515 | 3.41×10¹⁴ |
| 300 | 10¹⁹ | −0.109 | −399 | −400 | −393 | −399 | −410 | 1.13×10¹⁵ |
| 300 | 3×10¹⁹ | −0.080 | −303 | −304 | −297 | −302 | −314 | 3.32×10¹⁵ |
| 300 | 10²⁰ | −0.047 | −193 | −194 | −187 | −192 | −205 | 1.03×10¹⁶ |
| 300 | 3×10²⁰ | −0.012 | −77 | −78 | −72 | −77 | −93 | 2.43×10¹⁶ |
| 300 | 10²¹ | +0.119 | +353 | +352 | +356 | +353 | +123 | 1.89×10¹⁵ |
| 600 | 10¹⁷ | −0.450 | +897 | −34 | −177 | +838 | +918 | 1.07×10¹⁴ |
| 600 | 3×10¹⁷ | −0.407 | +734 | −489 | −545 | +519 | +799 | 6.11×10¹³ |
| 600 | 10¹⁸ | −0.347 | −41 | −574 | −579 | −270 | +59 | 7.17×10¹³ |
| 600 | 3×10¹⁸ | −0.290 | −414 | −500 | −498 | −458 | −399 | 1.78×10¹⁴ |
| 600 | 10¹⁹ | −0.228 | −390 | −399 | −396 | −394 | −399 | 5.75×10¹⁴ |
| 600 | 3×10¹⁹ | −0.170 | −301 | −303 | −300 | −302 | −312 | 1.69×10¹⁵ |
| 600 | 10²⁰ | −0.104 | −192 | −193 | −190 | −192 | −204 | 5.24×10¹⁵ |
| 600 | 3×10²⁰ | −0.034 | −76 | −77 | −74 | −76 | −91 | 1.23×10¹⁶ |
| 600 | 10²¹ | +0.224 | +354 | +353 | +355 | +354 | +70 | 9.52×10¹⁴ |
| 900 | 10¹⁷ | −0.470 | +625 | +523 | +522 | +619 | +631 | 3.85×10¹⁵ |
| 900 | 3×10¹⁷ | −0.466 | +628 | +508 | +505 | +621 | +634 | 3.67×10¹⁵ |
| 900 | 10¹⁸ | −0.453 | +637 | +442 | +430 | +625 | +645 | 3.12×10¹⁵ |
| 900 | 3×10¹⁸ | −0.418 | +649 | +219 | +191 | +613 | +662 | 2.09×10¹⁵ |
| 900 | 10¹⁹ | −0.344 | +527 | −201 | −219 | +372 | +571 | 1.15×10¹⁵ |
| 900 | 3×10¹⁹ | −0.260 | +59 | −274 | −276 | −87 | +111 | 1.39×10¹⁵ |
| 900 | 10²⁰ | −0.161 | −146 | −189 | −188 | −168 | −148 | 3.58×10¹⁵ |
| 900 | 3×10²⁰ | −0.057 | −71 | −76 | −74 | −73 | −86 | 8.28×10¹⁵ |
| 900 | 10²¹ | +0.331 | +355 | +354 | +355 | +355 | +47 | 6.32×10¹⁴ |

With four different tenths of the k-points left out of the fit, the mean S at 300 K and 10¹⁹ electrons per cm³ is −398.8, −398.8, −398.8 and −398.9.

### Limits

The error bar on a Seebeck coefficient from the bands alone is its largest change when a tenth of the k-points is left out of the fit. That covers the sampling alone, and not the functional or the model. No Hubbard term is added. No atom of the relaxed cell has over 0.4 μB. This run started from those small moments, and the cell ended with 1.0 μB. That state is kept at every temperature. That parts the two spins' edges by 12 meV for holes and over 1.2 eV for electrons. Once heat disorders the moments both spins would count alike, which can double a band's effective density of states and add up to (k/e) ln 2 to the size of its Seebeck coefficient. Any open shell's filling is the one in which the run settled, and wasn't compared with others. No power factor is given. Moments that heat has disordered would scatter the carriers and change their bands, which this calculation leaves out. The holes are so heavy that they may hop, and the Seebeck coefficient of a band then doesn't apply. The electrons are so heavy that they may hop, and the Seebeck coefficient of a band then doesn't apply. The bands are taken as rigid, and as they are at 0 K. Whether the crystal can be doped so far, or survives these temperatures, isn't decided here.
